# Simulated properties of Fe5Ni4O2F14, polymorph F2

The nominal charges in Fe5Ni4O2F14 are Fe +2, Ni +2, O -2 and F -1. A structure search gave the polymorphs and their orderings their names. “The learned potential” is the interatomic potential of that search. Our DFT code, like VASP, is a plane-wave DFT code. r²SCAN+EpsX is a hybrid whose share of exact exchange is set by the crystal's calculated ε∞. These logs supplement a report on the compound, whose other calculations supply the inputs that aren't derived here.

F2-1, one ordering of polymorph F2, as relaxed in r²SCAN+rVV10 with no U, in fractional coordinates:
P-1; a 5.763, b 5.853, c 9.185, α 87.8, β 79.3, γ 70.2
Fe 2i 0.576 0.132 0.627
Fe 2i 0.259 0.585 0.124
Fe 1g 0.000 0.500 0.500
Ni 2i 0.829 0.251 0.250
Ni 2i 0.761 0.979 0.009
O 2i 0.105 0.754 0.967
F 2i 0.691 0.792 0.513
F 2i 0.013 0.480 0.275
F 2i 0.335 0.009 0.765
F 2i 0.832 0.033 0.774
F 2i 0.579 0.752 0.987
F 2i 0.500 0.529 0.265
F 2i 0.799 0.253 0.474
Fe has 4 or 6 O/F at 1.90–2.18 Å; Ni has 6 O/F at 1.95–2.15 Å.
By those neighbours, the Fe polyhedra share corners and edges with one another and form sheets; the Ni polyhedra share edges with one another and form chains. All the bonds between cations and anions together form a three-dimensional network.

A calculation below may use another cell or other axes, or relax the structure again.

## Magnetism of Fe5Ni4O2F14, polymorph F2

These runs look for the magnetic ground state. They fix a Hubbard U, try several fillings of the open shells, and go on to compare spin orders where there are any to compare.

Starting structure, polymorph F2 (state F2-1), as r²SCAN+rVV10 relaxed it
atoms  volume (Å³ an atom)
25     11.454

Our DFT code, linear response in r²SCAN+U, polymorph F2, in a first state, with U in = Fe 4.0 eV, Ni 4.0 eV, cell repeated 2×1×1
Crystal: 50 atoms, lattice volume = 572.689 Å³
Fe (atom 16 and its equivalents): n₀ = 6.1638, χ₀ = -0.0331 eV⁻¹, χ = -0.0301 eV⁻¹, U = 3.047 eV
Fe (atom 17 and its equivalents): n₀ = 6.2024, χ₀ = -0.0483 eV⁻¹, χ = -0.0408 eV⁻¹, U = 3.758 eV
Fe (atom 20 and its equivalents): n₀ = 6.1640, χ₀ = -0.0351 eV⁻¹, χ = -0.0316 eV⁻¹, U = 3.129 eV
Ni (atom 21 and its equivalents): n₀ = 8.1751, χ₀ = -0.0399 eV⁻¹, χ = -0.0346 eV⁻¹, U = 3.781 eV
Ni (atom 22 and its equivalents): n₀ = 8.2107, χ₀ = -0.0518 eV⁻¹, χ = -0.0428 eV⁻¹, U = 4.065 eV

Our DFT code, linear response in r²SCAN+U, polymorph F2, in the lowest state of the search below, with U in = Fe 3.35 eV, Ni 3.92 eV, cell repeated 2×1×1
Crystal: 50 atoms, lattice volume = 572.689 Å³
Fe (atom 16 and its equivalents): n₀ = 6.1713, χ₀ = -0.0357 eV⁻¹, χ = -0.0321 eV⁻¹, U = 3.159 eV
Fe (atom 17 and its equivalents): n₀ = 6.2125, χ₀ = -0.0524 eV⁻¹, χ = -0.0435 eV⁻¹, U = 3.854 eV
Fe (atom 20 and its equivalents): n₀ = 6.1714, χ₀ = -0.0380 eV⁻¹, χ = -0.0338 eV⁻¹, U = 3.245 eV
Ni (atom 21 and its equivalents): n₀ = 8.1762, χ₀ = -0.0405 eV⁻¹, χ = -0.0351 eV⁻¹, U = 3.798 eV
Ni (atom 22 and its equivalents): n₀ = 8.2117, χ₀ = -0.0524 eV⁻¹, χ = -0.0431 eV⁻¹, U = 4.081 eV

U by element, polymorph F2. The U used comes from the state before the last search, as the mean over that element's sites, and the last column is how far it moves when recalculated in that search's lowest state
element  U used (eV)  from             change (eV)
Fe       3.35         linear response  0.1
Ni       3.92         linear response  0.02

Occupation-matrix control in r²SCAN+U, polymorph F2, Fe with 6 electrons: 9 of 9 starts converged (the shell has 5 high-spin fillings), and the lowest 9 are listed
start                         above lowest (eV an ion)  gap (eV)  moments (μB)
↑ z2 xz yz x2-y2 xy, ↓ xz     0.0000                    2.94      O +0.18,+0.18 Fe |m| 3.33 to 3.47 Ni |m| 1.72 to 1.75
↑ z2 xz yz x2-y2 xy, ↓ yz     0.0000                    2.94      O +0.18,+0.18 Fe |m| 3.33 to 3.47 Ni |m| 1.72 to 1.75
↑ z2 xz yz x2-y2 xy, ↓ x2-y2  0.0000                    2.93      O +0.18,+0.18 Fe |m| 3.33 to 3.47 Ni |m| 1.72 to 1.75
↑ z2 xz yz x2-y2 xy, ↓ z2     0.0000                    2.94      O +0.18,+0.18 Fe |m| 3.33 to 3.47 Ni |m| 1.72 to 1.75
↑ z2 xz yz x2-y2 xy, ↓ xy     0.0538                    2.77      O +0.18,+0.18 Fe |m| 3.33 to 3.46 Ni |m| 1.72 to 1.75
↑ xz yz x2-y2 xy, ↓ yz xy     0.0658                    2.74      O +0.18,+0.18 Fe |m| 3.33 to 3.47 Ni |m| 1.72 to 1.75
↑ xz x2-y2 xy, ↓ xz x2-y2 xy  1.2766                    2.77      O +0.14,+0.14 Fe |m| 0.00 to 1.70 Ni |m| 1.71 to 1.74
↑ xz yz x2-y2 xy, ↓ xz xy     1.3065                    2.94      O +0.12,+0.12 Fe |m| 1.72 to 1.76 Ni |m| 1.71 to 1.74
↑ xz yz xy, ↓ xz yz xy        2.4710                    2.91      O +0.13,+0.13 Fe |m| 0.00 to 0.01 Ni |m| 1.70 to 1.74

Occupation-matrix control in r²SCAN+U, polymorph F2, Ni with 8 electrons: 12 of 12 starts converged (the shell has 10 high-spin fillings), and the lowest 10 are listed
start                               above lowest (eV an ion)  gap (eV)  moments (μB)
↑ z2 xz yz xy, ↓ z2 xz yz xy        0.0000                    2.96      Fe |m| 3.31 to 3.46 Ni |m| 1.70 to 1.74
↑ z2 xz yz x2-y2 xy, ↓ xz yz xy     0.0509                    2.93      O +0.18,+0.18 Fe |m| 3.33 to 3.47 Ni |m| 1.72 to 1.75
↑ z2 xz yz x2-y2 xy, ↓ z2 xz yz     0.0509                    2.93      O +0.18,+0.18 Fe |m| 3.33 to 3.46 Ni |m| 1.72 to 1.75
↑ z2 xz yz x2-y2 xy, ↓ yz x2-y2 xy  0.0509                    2.93      O +0.18,+0.18 Fe |m| 3.33 to 3.47 Ni |m| 1.72 to 1.75
↑ z2 xz yz x2-y2 xy, ↓ z2 yz x2-y2  0.0509                    2.94      O +0.18,+0.18 Fe |m| 3.33 to 3.47 Ni |m| 1.72 to 1.75
↑ z2 xz yz x2-y2 xy, ↓ z2 x2-y2 xy  0.0509                    2.93      O +0.18,+0.18 Fe |m| 3.33 to 3.47 Ni |m| 1.72 to 1.75
↑ z2 xz yz x2-y2 xy, ↓ z2 xz x2-y2  0.0509                    2.93      O +0.18,+0.18 Fe |m| 3.33 to 3.47 Ni |m| 1.72 to 1.75
↑ z2 xz yz x2-y2 xy, ↓ z2 yz xy     0.8979                    2.88      O +0.16,+0.16 Fe |m| 3.32 to 3.46 Ni |m| 1.74 to 1.77
↑ z2 xz yz x2-y2 xy, ↓ z2 xz xy     0.9323                    2.88      O +0.16,+0.16 Fe |m| 3.32 to 3.46 Ni |m| 1.74 to 1.78
↑ z2 xz yz x2-y2 xy, ↓ xz x2-y2 xy  0.9323                    2.88      O +0.16,+0.16 Fe |m| 3.32 to 3.46 Ni |m| 1.74 to 1.78

U-ramping in r²SCAN+U, polymorph F2
share of U  E (eV)        gap (eV)
0           -58290.69403  0.66
0.1         -58290.2271   0.935
0.2         -58289.78131  1.227
0.4         -58288.93883  1.826
0.6         -58288.14891  2.256
0.8         -58287.40363  2.597
1           -58286.69813  2.936

The routes to the ground state at that U, polymorph F2. Each is named for its start, which the run is free to leave. The fillings tried have the nominal charge's count of electrons, or one within an electron of it. Where none of them beat the state that the search began with, an element's lowest filling is that state's
route                          E (eV)        gap (eV)  moments (μB)
lowest of all                  -58286.93274  3.039     Fe +3.45,+3.31,+3.31,+3.45,-3.45 Ni -1.73,-1.70,-1.73,-1.70
each element's lowest filling  -58286.69818  2.935     O +0.18,+0.18 Fe +3.47,+3.33,+3.33,+3.47,+3.46 Ni +1.75,+1.72,+1.75,+1.72
Our code's search              -58286.93274  3.039     Fe +3.45,+3.31,+3.31,+3.45,-3.45 Ni -1.73,-1.70,-1.73,-1.70
U-ramping                      -58286.69813  2.936     O +0.18,+0.18 Fe +3.47,+3.33,+3.33,+3.47,+3.46 Ni +1.75,+1.72,+1.75,+1.72

Unlike fillings after relaxation of the cell and atoms in r²SCAN+U+D4, polymorph F2. The spin orders are calculated on filling 1
state                      atoms  volume (Å³ an atom)  space group  E (eV)        gap (eV)  moments (μB)
filling 1                  25     11.696               P-1          -58288.6595   2.896     O +0.18,+0.18 Fe +3.49,+3.35,+3.35,+3.49,+3.48 Ni +1.76,+1.72,+1.76,+1.72
filling 2 (stopped short)  25     11.684               P-1          -58288.44185  2.763     O +0.18,+0.18 Fe +3.49,+3.34,+3.35,+3.49,+3.49 Ni +1.76,+1.73,+1.76,+1.73
filling 3                  25     11.656               P-1          -58285.02795  2.835     Fe +3.47,+3.36,+3.36,+3.47,+3.47 Ni +0.04,+0.01,+0.04,+0.01

The same in HSE06+D4, polymorph F2
state      E (eV)        gap (eV)  moments (μB)
filling 1  -58211.42723  3.208     O +0.22,+0.22 Fe +3.49,+3.35,+3.35,+3.49,+3.48 Ni +1.75,+1.71,+1.75,+1.71
filling 3  -58208.70012  2.897     Fe +3.47,+3.35,+3.35,+3.47,+3.47 Ni +0.04,+0.02,+0.04,+0.02

The primitive cell to which the supercells and wavevectors below refer, and its spins, polymorph F2
a =   5.8009   0.0026  -0.0036  (Å; length 5.801)
b =   1.9336   5.5395  -0.0023  (Å; length 5.867)
c =   1.6665  -0.2972   9.0996  (Å; length 9.256)
element  fractional position   moment (μB)
Fe       0.5767 0.1312 0.6263  +3.49
Fe       0.2583 0.5844 0.1242  +3.35
Fe       0.7420 0.4160 0.8753  +3.35
Fe       0.4237 0.8693 0.3732  +3.49
Fe       0.0002 0.5003 0.4997  +3.48
Ni       0.8296 0.2524 0.2494  +1.76
Ni       0.7627 0.9771 0.0096  +1.72
Ni       0.1708 0.7481 0.7500  +1.76
Ni       0.2377 0.0234 0.9898  +1.72

Collinear spin orders in r²SCAN+U, polymorph F2: the lowest 14 of 52, each against parallel spins in its own supercell (rows of the matrix on the primitive cell)
supercell    spins               above parallel (meV a primitive cell)  gap (eV)
100/010/001  uuuuddddd           -213.342                               3.00
100/010/001  uuuuudddd           -184.667                               2.92
100/010/001  udduduuuu           -158.861                               3.03
110/020/001  udduuududddudddudu  -140.180                               3.07
100/010/001  uudududdd           -137.726                               3.17
110/020/001  uddudddudduuduuudu  -134.934                               3.08
110/020/001  uududdududddddudud  -134.029                               3.04
110/020/001  uudduuddddduuddduu  -129.432                               3.20
200/010/001  dududuuddudduudduu  -125.848                               3.07
100/010/001  udududuud           -122.442                               3.20
100/020/001  uuuuuddddudddduuuu  -121.829                               3.03
200/010/001  uuuddddddudduuuuuu  -116.155                               3.04
100/010/001  uuuuduudd           -115.413                               2.99
100/010/001  ududuuudd           -114.492                               3.14

The order that is called the lowest from here on, polymorph F2
uuuuddddd in 100/010/001

Our DFT code, HSE06, polymorph F2, the lowest order, run in supercell 100/010/001
Crystal: 25 atoms, lattice volume = 292.392 Å³
Magnetization: 4.0000 μB (133.0000 up, 129.0000 down)
Absolute magnetization: 27.0183 μB (∫|ρ↑−ρ↓|, with the PAW one-centre terms)
E sigma→0 (E₀):  -58207.628004 eV

Our DFT code, HSE06, polymorph F2, a rival (uuuuudddd in 100/010/001), run in supercell 100/010/001
Crystal: 25 atoms, lattice volume = 292.392 Å³
Magnetization: 12.0000 μB (137.0000 up, 125.0000 down)
Absolute magnetization: 27.2212 μB (∫|ρ↑−ρ↓|, with the PAW one-centre terms)
E sigma→0 (E₀):  -58207.591921 eV

That rival above the lowest order, polymorph F2. It is the closest among the orders that fit one supercell with the lowest, kept their moments before the hybrid and differ from it in the fitted pairs' alignments. The hybrid's difference is rounded to a hundredth of a meV
functional  meV a primitive cell
r²SCAN+U    28.676
HSE06       36.080

Classical Monte Carlo on the fitted couplings, without anisotropy, polymorph F2. Those that aren't determined keep the damped fit's own values. The order parameter m is the root of the spins' share in their strongest wavevector, and the other columns are the largest cell's. χ is from the net moment's mean square with nothing subtracted, so in a cell with a net moment it grows with the cell
T (K)  m, 288 spins  m, 1296 spins  m, 4320 spins  C (k_B a spin)  χ (μB/T a spin)  net moment / saturation  wavevector
18     0.888         0.879          0.876          1.02            7.7              0.141                    0 0 0
22.3   0.860         0.849          0.844          1.12            6.21             0.141                    0 0 0
29.6   0.807         0.791          0.783          1.11            4.54             0.139                    0 0 0
39.2   0.725         0.702          0.693          1.32            3.1              0.132                    0 0 0
50     0.602         0.567          0.550          1.69            1.7              0.111                    0 0 0
64.4   0.348         0.205          0.129          0.85            0.05             0.020                    0 0 0.167
79.6   0.296         0.159          0.094          0.39            0.0157           0.013                    0.1 0 0
106    0.292         0.147          0.085          0.16            0.0108           0.012                    0.2 0.125 0
140    0.291         0.146          0.083          0.07            0.00809          0.012                    0.1 0.125 0

Peaks in that Monte Carlo, polymorph F2
spins  peak of m's variance (K)  maximum of smoothed C (K)  its height (k_B a spin)
288    59.36                     55.9                       1.95
1296   59.9                      55.9                       1.83
4320   59.76                     55.9                       1.79
peak of m's variance for 8 sets of couplings drawn from the fit's errors, each cooled through half as many temperatures, 288 spins (K): 51.65, 48.13, 55.46, 54.53, 56.55, 51.01, 45.54, 63.35
their standard deviation (K): 5.51
m at the lowest temperature (2 K), from the smallest cell to the largest: 0.988, 0.987, 0.987
the largest cell's strongest wavevector at the 51 temperatures below the peak: 0 0 0 at 51
its highest m there: 0.987

The lowest order after its own relaxation in r²SCAN+U+D4, polymorph F2
state         atoms  volume (Å³ an atom)  space group  E (eV)        gap (eV)  moments (μB)
lowest order  25     11.663               P-1          -58288.87816  2.999     Fe +3.47,+3.32,+3.32,+3.47,-3.47 Ni -1.74,-1.70,-1.74,-1.70



Our DFT code, the lowest of the runs with spin–orbit coupling, polymorph F2. Fully relativistic potentials give this energy a zero of its own.
r²SCAN+U gives a shell that isn't half full too little orbital moment, in an f shell by several times, so its orbital and total moments here are unreliable
Magnetization: |M| = 4.0021 μB,  M = (+2.8297, +0.0005, +2.8301) μB
E sigma→0 (E₀):  -58273.986717 eV
--- Hubbard shell moments (per corrected site; Tr N in electrons; μ in μ_B) ---
  shell 0 (Fe): Tr N=6.1720  μ_S=(+2.6850, +0.0001, +2.6850)  μ_L=(+0.0304, +0.0058, +0.0298)  μ=(+2.7154, +0.0059, +2.7148)
  shell 1 (Fe): Tr N=6.2181  μ_S=(+2.6394, -0.0001, +2.6395)  μ_L=(+0.0356, -0.0118, +0.0479)  μ=(+2.6750, -0.0120, +2.6874)
  shell 2 (Fe): Tr N=6.2181  μ_S=(+2.6394, -0.0001, +2.6395)  μ_L=(+0.0356, -0.0118, +0.0479)  μ=(+2.6750, -0.0120, +2.6874)
  shell 3 (Fe): Tr N=6.1720  μ_S=(+2.6850, +0.0001, +2.6850)  μ_L=(+0.0304, +0.0058, +0.0298)  μ=(+2.7154, +0.0059, +2.7148)
  shell 4 (Fe): Tr N=6.1727  μ_S=(-2.6838, +0.0001, -2.6835)  μ_L=(-0.0389, +0.0024, -0.0320)  μ=(-2.7227, +0.0025, -2.7155)
  (the other shells' lines are left out)

Our DFT code, high-frequency dielectric tensor by linear response in HSE06, polymorph F2, and the hybrid's share of exact exchange
  2.670   -0.029    0.021
 -0.029    2.659   -0.009
  0.021   -0.009    2.674
3 / trace = 3 / 8.004 = 0.375
Our DFT code warned that the k-mesh looks too coarse for this response.

On the structure relaxed in r2SCAN+EpsX+D4, polymorph F2 (25 atoms, P-1, 11.344 Å³ an atom). The gaps are between the points of a coarse k-mesh, and so are upper limits
method and order                E (eV)        gap (eV)  net moment (μB)  moments (μB)
r2SCAN+EpsX+D4, lowest order    -58269.27796  5.91      4.0              Fe +3.51,+3.37,+3.37,+3.51,-3.51 Ni -1.78,-1.75,-1.78,-1.75
r2SCAN+EpsX+D4, parallel spins  -58269.11861  5.777     28.0             O +0.18,+0.18 Fe +3.52,+3.38,+3.38,+3.52,+3.52 Ni +1.79,+1.77,+1.79,+1.77
HSE06+D4, lowest order          -58211.68253  3.262     4.0              Fe +3.46,+3.30,+3.30,+3.46,-3.45 Ni -1.72,-1.68,-1.72,-1.68

The lowest order's own cell after that relaxation, and its moments over 0.3 μB, polymorph F2
a =   5.7382   0.0021  -0.0042  (Å; length 5.738)
b =   1.9122   5.4915  -0.0088  (Å; length 5.815)
c =   1.6476  -0.3053   9.0006  (Å; length 9.155)
element  fractional position   moment (μB)
Fe       0.5777 0.1304 0.6263  +3.51
Fe       0.2581 0.5839 0.1233  +3.37
Fe       0.7422 0.4166 0.8762  +3.37
Fe       0.4226 0.8701 0.3731  +3.51
Fe       0.0002 0.5002 0.4997  -3.51
Ni       0.8294 0.2526 0.2490  -1.78
Ni       0.7631 0.9766 0.0094  -1.75
Ni       0.1709 0.7479 0.7504  -1.78
Ni       0.2373 0.0239 0.9900  -1.75

### Limits

An order is the lowest only among the collinear ones that were tried, and on the one state of the open shells that they started from. Any temperature is for classical spins with fitted couplings. For an open f shell that isn't half filled, those leave out the shell's large anisotropy, and the temperature is no prediction.

## Charges and bonding of Fe5Ni4O2F14 in polymorph F2

Values are for ordering F2-1 (P-1) alone. It stands for 98% of this polymorph's weight at 300 K, which includes any orderings that have no DFT of their own.

Bader's analysis divides space at the surfaces across which the electron density has no gradient, so that each nucleus has a basin. The basins were found in the density of all electrons, rebuilt from the projector-augmented waves, with the weights of Yu and Trinkle in critic2. The smooth valence density was then added up in them, since a grid can't resolve the cusps at the nuclei.

The cell has 25 atoms, and these vectors in Å, which fix the axes x, y and z and all fractional coordinates: a₁ = (5.7624, 0.0322, 0.0167); a₂ = (1.9491, 5.5190, 0.0211); a₃ = (1.6858, -0.2598, 9.0257). The density is that of r²SCAN+rVV10 in VASP at 600 eV, on a 5×4×3 mesh of k-points, and is tabulated on a grid of 100×100×160 points. A Hubbard U − J of 2 eV on the d shell of Fe and 2.5 eV on the d shell of Ni is added, as calculated in VASP for this composition (for Fe chosen within the range tried to match half of HSE06's gap; for Ni chosen within the range tried to match HSE06's moment), and the structure is kept as it was relaxed, without a U and with the relaxation's own spins. The spins are in the lowest collinear order that was found for a cell of 25 atoms, with opposed sublattices.

```
       N       E                     dE             d eps       ncg     rms          rms(c)
DAV:   1     0.102970131866E+05    0.10297E+05   -0.10416E+05 26868   0.516E+03
DAV:   2     0.403947556736E+04   -0.62575E+04   -0.58264E+04 23752   0.201E+03
DAV:   3     0.104753397238E+04   -0.29919E+04   -0.28307E+04 31920   0.132E+03
DAV:   4     0.128185047870E+03   -0.91935E+03   -0.85042E+03 36896   0.960E+02
DAV:   5    -0.161362454462E+03   -0.28955E+03   -0.25089E+03 37804   0.665E+02
DAV:   6    -0.275250966697E+03   -0.11389E+03   -0.10504E+03 37984   0.440E+02    0.462E+01
DAV:   7    -0.206976981403E+03    0.68274E+02   -0.47226E+02 38424   0.355E+02    0.382E+01
DAV:   8    -0.218840437019E+03   -0.11863E+02   -0.19406E+02 38484   0.225E+02    0.339E+01
DAV:   9    -0.217311014061E+03    0.15294E+01   -0.57486E+01 38568   0.143E+02    0.189E+01
DAV:  10    -0.221159862173E+03   -0.38488E+01   -0.22279E+01 38668   0.855E+01    0.134E+01
DAV:  11    -0.222569471834E+03   -0.14096E+01   -0.11587E+01 38672   0.555E+01    0.914E+00
DAV:  12    -0.223319003377E+03   -0.74953E+00   -0.50461E+00 34732   0.489E+01    0.415E+00
DAV:  13    -0.223617616385E+03   -0.29861E+00   -0.22663E+00 38584   0.229E+01    0.267E+00
DAV:  14    -0.223619158431E+03   -0.15420E-02   -0.48018E-01 37032   0.144E+01    0.202E+00
DAV:  15    -0.223657522324E+03   -0.38364E-01   -0.23347E-01 38688   0.115E+01    0.110E+00
DAV:  16    -0.223661444170E+03   -0.39218E-02   -0.82162E-02 36840   0.543E+00    0.913E-01
DAV:  17    -0.223649160718E+03    0.12283E-01   -0.37539E-02 38632   0.917E+00    0.410E-01
DAV:  18    -0.223649253601E+03   -0.92883E-04   -0.33022E-02 38672   0.314E+00    0.329E-01
DAV:  19    -0.223649274932E+03   -0.21331E-04   -0.84295E-03 37712   0.200E+00    0.300E-01
DAV:  20    -0.223648497450E+03    0.77748E-03   -0.49684E-03 38544   0.188E+00    0.222E-01
DAV:  21    -0.223648487674E+03    0.97769E-05   -0.29018E-03 37752   0.166E+00    0.174E-01
DAV:  22    -0.223648851162E+03   -0.36349E-03   -0.35706E-03 38064   0.278E+00    0.115E-01
DAV:  23    -0.223649567077E+03   -0.71592E-03   -0.38177E-03 38504   0.147E+00    0.974E-02
DAV:  24    -0.223650114440E+03   -0.54736E-03   -0.17243E-03 36376   0.851E-01    0.901E-02
DAV:  25    -0.223650678808E+03   -0.56437E-03   -0.12155E-03 35288   0.740E-01    0.812E-02
DAV:  26    -0.223651190830E+03   -0.51202E-03   -0.11598E-03 37712   0.705E-01    0.735E-02
DAV:  27    -0.223651598055E+03   -0.40722E-03   -0.12845E-03 31656   0.933E-01    0.626E-02
DAV:  28    -0.223651911169E+03   -0.31311E-03   -0.15710E-03 34584   0.767E-01    0.512E-02
DAV:  29    -0.223652090435E+03   -0.17927E-03   -0.89613E-04 34544   0.641E-01    0.341E-02
DAV:  30    -0.223652245763E+03   -0.15533E-03   -0.95061E-04 32248   0.593E-01    0.287E-02
DAV:  31    -0.223652331878E+03   -0.86115E-04   -0.54963E-04 33928   0.311E-01    0.267E-02
DAV:  32    -0.223652353223E+03   -0.21345E-04   -0.16864E-04 23496   0.178E-01    0.284E-02
DAV:  33    -0.223652381477E+03   -0.28254E-04   -0.88101E-05 18136   0.221E-01    0.302E-02
DAV:  34    -0.223652386438E+03   -0.49615E-05   -0.44630E-05 19368   0.708E-02
   1 F= -.22365239E+03 E0= -.22365239E+03  d E =-.336800E-27  mag=     4.0002
```

This is critic2's table, with the atoms in order of atomic number. Volumes are in bohr³, each of 0.14818 Å³. The last column has the valence electrons in each basin, and the columns cp, ncp and mult, which label the sites, aren't used. Nor are Pop and Lap, the sums of the whole density and its Laplacian, which the cusps spoil.

```
* Integrated atomic properties
# Integrable properties 1 to 4
# Id   cp   ncp   Name  Z   mult     Volume            Pop             Lap          electrons
  1    1    1      O    8   --   8.31214585E+01  9.23389502E+00  2.74702608E+00  7.25350003E+00
  2    2    1      O    8   --   8.31209122E+01  9.23387330E+00  2.74712398E+00  7.25349089E+00
  3    3    2      F    9   --   8.81820083E+01  9.83823986E+00  2.21018362E+00  7.79415213E+00
  4    4    3      F    9   --   8.71041759E+01  9.83597214E+00  9.50897622E+00  7.78602491E+00
  5    5    2      F    9   --   8.81813363E+01  9.83823972E+00  2.20740159E+00  7.79414936E+00
  6    6    4      F    9   --   8.63029143E+01  9.74549856E+00  1.84150274E+00  7.77614481E+00
  7    7    5      F    9   --   8.23561885E+01  9.80175435E+00  1.00254155E+00  7.79192011E+00
  8    8    6      F    9   --   7.99284900E+01  9.83767716E+00  9.03284153E-01  7.78814841E+00
  9    9    4      F    9   --   8.63028691E+01  9.74548757E+00  1.84533165E+00  7.77612577E+00
  10   10   7      F    9   --   8.53824584E+01  9.78546812E+00  2.02499033E+00  7.78457368E+00
  11   11   6      F    9   --   7.99279286E+01  9.83767201E+00  9.03927100E-01  7.78813956E+00
  12   12   8      F    9   --   8.95919240E+01  9.79732052E+00  1.09638677E+01  7.78606699E+00
  13   13   8      F    9   --   8.95921905E+01  9.79732211E+00  1.09628432E+01  7.78605967E+00
  14   14   3      F    9   --   8.71048429E+01  9.83597553E+00  9.50336570E+00  7.78603636E+00
  15   15   5      F    9   --   8.23568884E+01  9.80176193E+00  1.00374078E+00  7.79191074E+00
  16   16   7      F    9   --   8.53825657E+01  9.78547059E+00  2.02505058E+00  7.78458686E+00
  17   17   9      Fe   26  --   6.57953035E+01  2.41151818E+01 -3.18910555E-01  1.44010350E+01
  18   18   10     Fe   26  --   6.78714732E+01  2.39448368E+01 -1.02353191E+00  1.44854027E+01
  19   19   10     Fe   26  --   6.78713892E+01  2.39448451E+01 -1.02296504E+00  1.44853983E+01
  20   20   9      Fe   26  --   6.57951571E+01  2.41151759E+01 -3.20336417E-01  1.44010541E+01
  21   21   11     Fe   26  --   6.63578671E+01  4.07010670E+01 -3.50408292E+01  1.44051088E+01
  22   22   12     Ni   28  --   5.94528372E+01  3.30720839E+01 -1.06956219E+01  1.65370149E+01
  23   23   13     Ni   28  --   5.79047104E+01  2.63130687E+01 -1.64658421E+00  1.66134047E+01
  24   24   12     Ni   28  --   5.94527564E+01  3.30720931E+01 -1.06853636E+01  1.65370197E+01
  25   25   13     Ni   28  --   5.79058075E+01  2.63129184E+01 -1.64701423E+00  1.66135321E+01
------------------------------------------------------------------------------------------------
  Sum                            1.93234645E+03  4.11342899E+02  1.85644833E-11  2.62000000E+02
```

critic2 took 4.4 s, reading the grids included, with 16 threads (Intel(R) Xeon(R) Processor).

The basins hold 262.000 of the cell's 262 valence electrons, and fill 286.34 of its 286.34 Å³. An atom's charge is the valence count that the calculation gives it, less the electrons N in its basin. Its radius is that of a sphere of the basin's volume.

The moments are sums of VASP's spin density in soft-edged spheres round the atoms, as large as can be without overlapping (radii Fe 0.86 Å, Ni 0.89 Å). They miss the spin between the spheres, so they can lie below VASP's projected moments.

| Site | Atoms | Fractional position | Valence | N | Charge (e) | Volume (Å³) | Radius (Å) | Moment in a sphere (μB) |
| --- | --- | --- | --- | --- | --- | --- | --- | --- |
| Fe1 | 2 | 0.576 0.132 0.627 | 16 | 14.401 | +1.599 | 9.75 | 1.33 | +3.37, +3.37 |
| Fe2 | 2 | 0.259 0.585 0.124 | 16 | 14.485 | +1.515 | 10.06 | 1.34 | +3.30, +3.30 |
| Fe3 | 1 | 0.000 0.500 0.500 | 16 | 14.405 | +1.595 | 9.83 | 1.33 | -3.38 |
| Ni1 | 2 | 0.829 0.251 0.250 | 18 | 16.537 | +1.463 | 8.81 | 1.28 | -1.72, -1.72 |
| Ni2 | 2 | 0.761 0.979 0.009 | 18 | 16.613 | +1.387 | 8.58 | 1.27 | -1.69, -1.69 |
| O | 2 | 0.105 0.754 0.967 | 6 | 7.253 | -1.253 | 12.32 | 1.43 | -0.06, -0.06 |
| F1 | 2 | 0.691 0.792 0.513 | 7 | 7.794 | -0.794 | 13.07 | 1.46 | +0.01, +0.01 |
| F2 | 2 | 0.013 0.480 0.275 | 7 | 7.786 | -0.786 | 12.91 | 1.46 | -0.02, -0.02 |
| F3 | 2 | 0.335 0.009 0.765 | 7 | 7.776 | -0.776 | 12.79 | 1.45 | -0.02, -0.02 |
| F4 | 2 | 0.832 0.033 0.774 | 7 | 7.792 | -0.792 | 12.20 | 1.43 | -0.01, -0.01 |
| F5 | 2 | 0.579 0.752 0.987 | 7 | 7.788 | -0.788 | 11.84 | 1.41 | -0.01, -0.01 |
| F6 | 2 | 0.500 0.529 0.265 | 7 | 7.785 | -0.785 | 12.65 | 1.45 | +0.02, +0.02 |
| F7 | 2 | 0.799 0.253 0.474 | 7 | 7.786 | -0.786 | 13.28 | 1.47 | 0.00, 0.00 |

For an error bar the charges were found again in r²SCAN+U with lighter settings: 500 eV, a 2×2×1 mesh, a grid of 80×90×128 points and no rVV10.

```
* Integrated atomic properties
# Integrable properties 1 to 4
# Id   cp   ncp   Name  Z   mult     Volume            Pop             Lap          electrons
  1    1    1      O    8   --   8.31241040E+01  9.24515701E+00  3.71336941E+00  7.25232876E+00
  2    2    1      O    8   --   8.31241040E+01  9.24515701E+00  3.71336941E+00  7.25232876E+00
  3    3    2      F    9   --   8.80154814E+01  9.74795474E+00  3.01145298E+00  7.79507053E+00
  4    4    3      F    9   --   8.68163382E+01  9.89981030E+00  1.05595494E+01  7.78543427E+00
  5    5    2      F    9   --   8.80154814E+01  9.74795474E+00  3.01145298E+00  7.79507053E+00
  6    6    4      F    9   --   8.62434583E+01  9.85902483E+00  1.78414036E+00  7.77670781E+00
  7    7    5      F    9   --   8.24133608E+01  9.78668297E+00  2.96427881E-01  7.79424863E+00
  8    8    6      F    9   --   8.00204343E+01  9.74547178E+00 -1.00223215E+01  7.78947392E+00
  9    9    4      F    9   --   8.62434583E+01  9.85902483E+00  1.78414036E+00  7.77670781E+00
  10   10   7      F    9   --   8.54098509E+01  9.83854057E+00  1.99722813E-01  7.78613847E+00
  11   11   6      F    9   --   8.00204343E+01  9.74547178E+00 -1.00223215E+01  7.78947392E+00
  12   12   8      F    9   --   8.95692545E+01  9.76403987E+00 -1.98492092E+01  7.78679399E+00
  13   13   8      F    9   --   8.95692545E+01  9.76403987E+00 -1.98492092E+01  7.78679399E+00
  14   14   3      F    9   --   8.68163382E+01  9.89981030E+00  1.05595494E+01  7.78543427E+00
  15   15   5      F    9   --   8.24133608E+01  9.78668297E+00  2.96427881E-01  7.79424863E+00
  16   16   7      F    9   --   8.54098509E+01  9.83854057E+00  1.99722813E-01  7.78613847E+00
  17   17   9      Fe   26  --   6.59325884E+01  2.56289688E+01 -4.45864699E-01  1.43986332E+01
  18   18   10     Fe   26  --   6.80822146E+01  2.36290054E+01 -6.20912816E-01  1.44852606E+01
  19   19   10     Fe   26  --   6.80822146E+01  2.36290054E+01 -6.20912816E-01  1.44852606E+01
  20   20   9      Fe   26  --   6.59325884E+01  2.56289688E+01 -4.45864698E-01  1.43986332E+01
  21   21   11     Fe   26  --   6.64693945E+01  5.37307397E+01  8.20617495E+00  1.44041136E+01
  22   22   12     Ni   28  --   5.95783725E+01  2.62617235E+01  3.16774983E+00  1.65371462E+01
  23   23   13     Ni   28  --   5.77330715E+01  3.06392585E+01  4.10280811E+00  1.66107076E+01
  24   24   12     Ni   28  --   5.95783725E+01  2.62617235E+01  3.16774983E+00  1.65371462E+01
  25   25   13     Ni   28  --   5.77330715E+01  3.06392585E+01  4.10280811E+00  1.66107076E+01
------------------------------------------------------------------------------------------------
  Sum                            1.93234645E+03  4.21822016E+02 -9.44755385E-12  2.62000002E+02
```

critic2 took 1.8 s, reading the grids included, with 16 threads (AMD EPYC).

Then they were found with those settings in the hybrid HSE06, with no U.

```
       N       E                     dE             d eps       ncg     rms          rms(c)
DAV:   1    -0.199951605629E+03   -0.19995E+03   -0.21311E+00  4432   0.238E+01    0.928E-01
DAV:   2    -0.199981515468E+03   -0.29910E-01   -0.27507E-01  4520   0.103E+01    0.646E-01
DAV:   3    -0.199984434269E+03   -0.29188E-02   -0.59814E-02  4608   0.382E+00    0.501E-01
DAV:   4    -0.199984686755E+03   -0.25249E-03   -0.12427E-02  3764   0.194E+00    0.357E-01
DAV:   5    -0.199984707336E+03   -0.20581E-04   -0.33503E-03  2408   0.103E+00    0.265E-01
DAV:   6    -0.199984666680E+03    0.40656E-04   -0.11991E-03  1796   0.636E-01    0.200E-01
DAV:   7    -0.199984638097E+03    0.28583E-04   -0.65279E-04  1568   0.519E-01    0.152E-01
DAV:   8    -0.199984642153E+03   -0.40564E-05   -0.58231E-04  1504   0.494E-01    0.115E-01
DAV:   9    -0.199984670641E+03   -0.28488E-04   -0.53687E-04  1448   0.459E-01    0.866E-02
DAV:  10    -0.199984706098E+03   -0.35457E-04   -0.43996E-04  1420   0.466E-01    0.661E-02
DAV:  11    -0.199984744906E+03   -0.38808E-04   -0.38639E-04  1408   0.418E-01    0.511E-02
DAV:  12    -0.199984779095E+03   -0.34189E-04   -0.31153E-04  1408   0.426E-01    0.403E-02
DAV:  13    -0.199984811571E+03   -0.32476E-04   -0.27907E-04  1396   0.362E-01    0.330E-02
DAV:  14    -0.199984839540E+03   -0.27969E-04   -0.24297E-04  1396   0.381E-01
   1 F= -.19998484E+03 E0= -.19998484E+03  d E =-.852469E-19  mag=     4.0000
```

```
* Integrated atomic properties
# Integrable properties 1 to 4
# Id   cp   ncp   Name  Z   mult     Volume            Pop             Lap          electrons
  1    1    1      O    8   --   8.30623998E+01  9.24592122E+00  3.22630427E+00  7.25307714E+00
  2    2    1      O    8   --   8.30626081E+01  9.24591837E+00  3.22729811E+00  7.25308314E+00
  3    3    2      F    9   --   8.81424804E+01  9.75596797E+00  2.90990672E+00  7.80300559E+00
  4    4    3      F    9   --   8.69276624E+01  9.90594075E+00  1.06329698E+01  7.79170417E+00
  5    5    2      F    9   --   8.81424822E+01  9.75596921E+00  2.90988867E+00  7.80300685E+00
  6    6    4      F    9   --   8.63242040E+01  9.86556965E+00  1.78602249E+00  7.78319822E+00
  7    7    5      F    9   --   8.25136570E+01  9.79417593E+00  2.52075369E-01  7.80164458E+00
  8    8    6      F    9   --   8.01013556E+01  9.75226303E+00 -9.79175421E+00  7.79620938E+00
  9    9    4      F    9   --   8.63245247E+01  9.86556820E+00  1.78531339E+00  7.78320248E+00
  10   10   7      F    9   --   8.54920971E+01  9.84516489E+00  1.36754896E-01  7.79280677E+00
  11   11   6      F    9   --   8.01013067E+01  9.75226194E+00 -9.79174351E+00  7.79620737E+00
  12   12   8      F    9   --   8.96804071E+01  9.77106189E+00 -1.90983711E+01  7.79374324E+00
  13   13   8      F    9   --   8.96801826E+01  9.77106179E+00 -1.90979811E+01  7.79373812E+00
  14   14   3      F    9   --   8.69274140E+01  9.90594129E+00  1.06333375E+01  7.79169949E+00
  15   15   5      F    9   --   8.25139140E+01  9.79417611E+00  2.52095739E-01  7.80164872E+00
  16   16   7      F    9   --   8.54917901E+01  9.84516336E+00  1.36719018E-01  7.79280123E+00
  17   17   9      Fe   26  --   6.56940293E+01  2.56138459E+01 -4.19124335E-01  1.43835281E+01
  18   18   10     Fe   26  --   6.78673710E+01  2.36123019E+01 -5.25180614E-01  1.44686871E+01
  19   19   10     Fe   26  --   6.78675930E+01  2.36123061E+01 -5.25005349E-01  1.44686911E+01
  20   20   9      Fe   26  --   6.56940451E+01  2.56138476E+01 -4.19112289E-01  1.43835285E+01
  21   21   11     Fe   26  --   6.61984594E+01  5.37154084E+01  6.96980794E+00  1.43889921E+01
  22   22   12     Ni   28  --   5.95233575E+01  2.62547179E+01  3.12645569E+00  1.65301822E+01
  23   23   13     Ni   28  --   5.77438161E+01  3.06360394E+01  4.27868330E+00  1.66076962E+01
  24   24   12     Ni   28  --   5.95251592E+01  2.62550118E+01  3.12560360E+00  1.65302183E+01
  25   25   13     Ni   28  --   5.77441369E+01  3.06360906E+01  4.27903608E+00  1.66077014E+01
------------------------------------------------------------------------------------------------
  Sum                            1.93234645E+03  4.21821695E+02 -1.40332190E-11  2.62000002E+02
```

The error bar is the root of the sum of the squares of the two changes in each element's mean. It covers the settings and the choice between these two functionals, and not the choice of how to divide space.

| Element | First run (e) | Lighter settings (e) | HSE06 (e) | ± |
| --- | --- | --- | --- | --- |
| Fe | +1.564 | +1.566 | +1.581 | 0.016 |
| Ni | +1.425 | +1.426 | +1.431 | 0.005 |
| O | -1.253 | -1.252 | -1.253 | 0.001 |
| F | -0.787 | -0.788 | -0.795 | 0.007 |

Hirshfeld's rule divides space otherwise. It shares the density at each point among the atoms in proportion to their free, neutral densities, and usually gives smaller charges. Here it was applied to the smooth valence density of the first run.

```
* Integrated atomic properties
# Integrable properties 1 to 4
# Id   cp   ncp   Name  Z   mult     Volume            Pop             Lap          electrons
  1    1    1      O    8   --   5.07158044E+01  8.29172580E+00 -2.14015015E+00  6.32082216E+00
  2    2    1      O    8   --   5.07158044E+01  8.29171398E+00 -2.14012094E+00  6.32082396E+00
  3    3    2      F    9   --   5.66270534E+01  9.22800593E+00 -2.41485539E+00  7.18661002E+00
  4    4    3      F    9   --   5.52981223E+01  9.21980861E+00 -2.42332859E+00  7.17301865E+00
  5    5    2      F    9   --   5.66270534E+01  9.22800839E+00 -2.41484297E+00  7.18661096E+00
  6    6    4      F    9   --   5.57554453E+01  9.13801396E+00 -2.39911852E+00  7.17169212E+00
  7    7    5      F    9   --   5.29887166E+01  9.16548321E+00 -2.53574279E+00  7.15830316E+00
  8    8    6      F    9   --   5.19261754E+01  9.19801718E+00 -2.53435481E+00  7.15170072E+00
  9    9    4      F    9   --   5.57554453E+01  9.13800701E+00 -2.39911237E+00  7.17168814E+00
  10   10   7      F    9   --   5.53502446E+01  9.17243646E+00 -2.42660944E+00  7.17446095E+00
  11   11   6      F    9   --   5.19261754E+01  9.19801470E+00 -2.53435143E+00  7.15169386E+00
  12   12   8      F    9   --   5.71091551E+01  9.19181217E+00 -2.38444322E+00  7.18337917E+00
  13   13   8      F    9   --   5.71091551E+01  9.19180514E+00 -2.38448255E+00  7.18336918E+00
  14   14   3      F    9   --   5.52981223E+01  9.21981038E+00 -2.42332722E+00  7.17302597E+00
  15   15   5      F    9   --   5.29887166E+01  9.16548500E+00 -2.53577001E+00  7.15828776E+00
  16   16   7      F    9   --   5.53502446E+01  9.17242875E+00 -2.42664889E+00  7.17446047E+00
  17   17   9      Fe   26  --   1.30872090E+02  2.53511146E+01  4.94413804E+00  1.56317531E+01
  18   18   10     Fe   26  --   1.24311178E+02  2.51177127E+01  4.22397224E+00  1.56523415E+01
  19   19   10     Fe   26  --   1.24311178E+02  2.51177178E+01  4.22396104E+00  1.56523333E+01
  20   20   9      Fe   26  --   1.30872090E+02  2.53510980E+01  4.94412228E+00  1.56317576E+01
  21   21   11     Fe   26  --   1.31349324E+02  4.19342337E+01  4.86086971E+00  1.56330084E+01
  22   22   12     Ni   28  --   1.10642592E+02  3.42106952E+01  4.06578286E+00  1.76680345E+01
  23   23   13     Ni   28  --   9.89019881E+01  2.74196132E+01  3.59434711E+00  1.77113362E+01
  24   24   12     Ni   28  --   1.10642592E+02  3.42107109E+01  4.06576966E+00  1.76680478E+01
  25   25   13     Ni   28  --   9.89019881E+01  2.74194266E+01  3.59429633E+00  1.77114408E+01
------------------------------------------------------------------------------------------------
  Sum                            1.93234645E+03  4.11342899E+02  5.50510748E-10  2.62000000E+02
```

critic2 took 10.9 s, reading the grids included, with 16 threads (Intel(R) Xeon(R) Processor).

| Element | Valence | Mean N | Hirshfeld charge (e) | Bader charge (e) |
| --- | --- | --- | --- | --- |
| Fe | 16 | 15.640 | +0.360 | +1.564 |
| Ni | 18 | 17.690 | +0.310 | +1.425 |
| O | 6 | 6.321 | -0.321 | -1.253 |
| F | 7 | 7.171 | -0.171 | -0.787 |

The nominal charges are oxidation states that were assumed with the composition, and not calculated, so they need not be this structure's. Against them the mean Bader charges are Fe +1.56 for +2 (78%), Ni +1.42 for +2 (71%), O -1.25 for -2 (63%) and F -0.79 for -1 (79%).

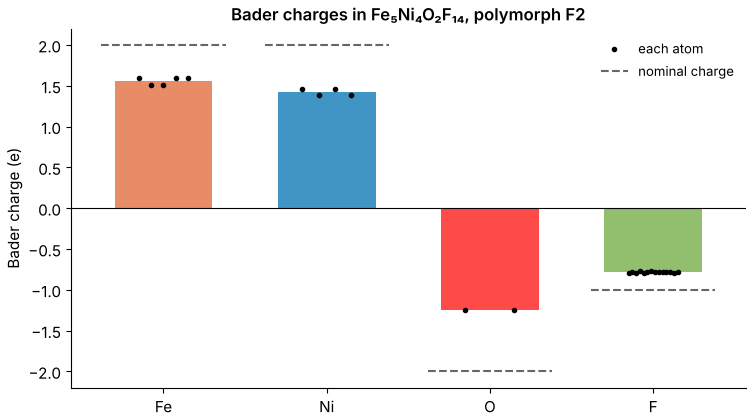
The Bader charge of each atom (dots) and each element's mean (bars), with the assumed nominal charges (dashed).

Neighbours are pairs with no third atom in the sphere that they span, and within 1.2 times either atom's nearest distance, with each distance scaled by the two covalent radii. A contact with under a fifth of the density of the densest one between the same elements is left out, as is one whose line dips twice. Along each pair's straight line the density of all electrons was interpolated, and its least value found. That lies close to the bond critical point of an unbent bond. It is low where closed shells touch, and higher where electrons are shared. Its place divides the distance into two radii.

| Pair | Distance (Å) | In the cell | Least density (e/Å³) | First radius (Å) | Second radius (Å) |
| --- | --- | --- | --- | --- | --- |
| Fe2–O | 1.898 | 2 | 0.743 | 0.93 | 0.97 |
| Ni2–O | 1.952 | 2 | 0.611 | 0.94 | 1.02 |
| Ni1–O | 1.960 | 2 | 0.590 | 0.94 | 1.02 |
| Ni2–O | 1.994 | 2 | 0.561 | 0.96 | 1.04 |
| Ni2–F5 | 1.985 | 2 | 0.465 | 0.97 | 1.01 |
| Ni1–F2 | 2.008 | 2 | 0.436 | 0.96 | 1.04 |
| Ni1–F6 | 2.024 | 2 | 0.412 | 0.97 | 1.05 |
| Ni1–F7 | 2.029 | 2 | 0.414 | 0.97 | 1.06 |
| Ni2–F3 | 2.038 | 2 | 0.404 | 0.98 | 1.06 |
| Ni2–F5 | 2.051 | 2 | 0.395 | 0.98 | 1.07 |
| Ni1–F3 | 2.070 | 2 | 0.369 | 0.99 | 1.08 |
| Ni1–F4 | 2.071 | 2 | 0.368 | 0.99 | 1.08 |
| Ni2–F4 | 2.150 | 2 | 0.306 | 1.03 | 1.12 |
| Fe3–F1 | 1.996 | 2 | 0.499 | 1.00 | 1.00 |
| Fe1–F7 | 1.998 | 2 | 0.495 | 1.00 | 1.00 |
| Fe1–F3 | 2.005 | 2 | 0.483 | 1.00 | 1.00 |
| Fe2–F6 | 2.015 | 2 | 0.473 | 0.99 | 1.03 |
| Fe2–F2 | 2.025 | 2 | 0.447 | 0.99 | 1.03 |
| Fe3–F2 | 2.064 | 2 | 0.410 | 1.01 | 1.05 |
| Fe2–F5 | 2.087 | 2 | 0.380 | 1.02 | 1.06 |
| Fe1–F4 | 2.109 | 2 | 0.363 | 1.03 | 1.08 |
| Fe1–F1 | 2.112 | 2 | 0.361 | 1.03 | 1.08 |
| Fe1–F6 | 2.121 | 2 | 0.353 | 1.04 | 1.08 |
| Fe1–F1 | 2.123 | 2 | 0.350 | 1.04 | 1.08 |
| Fe3–F7 | 2.180 | 2 | 0.305 | 1.07 | 1.11 |
| Fe2–F4 | 2.310 | 2 | 0.233 | 1.13 | 1.18 |

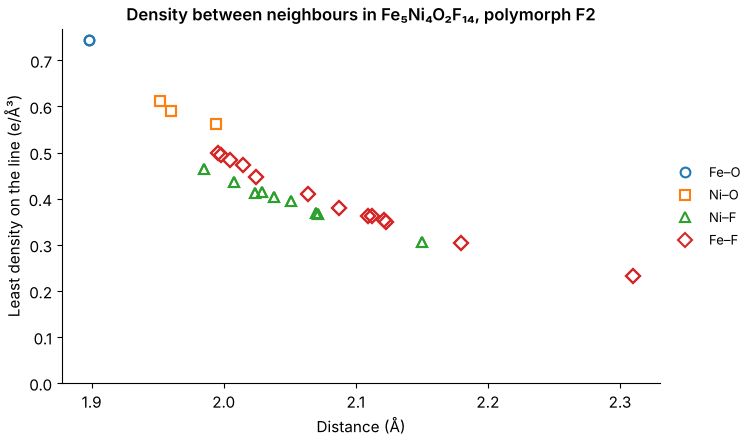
The least electron density on the straight line between each pair of neighbours, against their distance.

This is the density in e/Å³ along the densest contact of each pair of elements, against the share of the way from the first atom to the second.

| Share | Fe–O, 1.90 Å | Ni–O, 1.95 Å | Ni–F, 1.99 Å | Fe–F, 2.00 Å |
| --- | --- | --- | --- | --- |
| 0.15 | 26.5 | 31.1 | 30.2 | 25.2 |
| 0.20 | 17.1 | 16.8 | 16 | 15.3 |
| 0.25 | 9.07 | 7.66 | 7.16 | 7.68 |
| 0.30 | 4.43 | 3.38 | 3.1 | 3.6 |
| 0.35 | 2.19 | 1.59 | 1.42 | 1.71 |
| 0.40 | 1.2 | 0.886 | 0.748 | 0.89 |
| 0.45 | 0.821 | 0.643 | 0.504 | 0.57 |
| 0.50 | 0.745 | 0.621 | 0.47 | 0.499 |
| 0.55 | 0.854 | 0.739 | 0.572 | 0.584 |
| 0.60 | 1.14 | 1 | 0.827 | 0.829 |
| 0.65 | 1.62 | 1.45 | 1.31 | 1.31 |
| 0.70 | 2.37 | 2.17 | 2.16 | 2.15 |
| 0.75 | 3.49 | 3.25 | 3.63 | 3.6 |
| 0.80 | 5.01 | 4.77 | 6.06 | 6.01 |
| 0.85 | 6.93 | 6.7 | 9.53 | 9.47 |

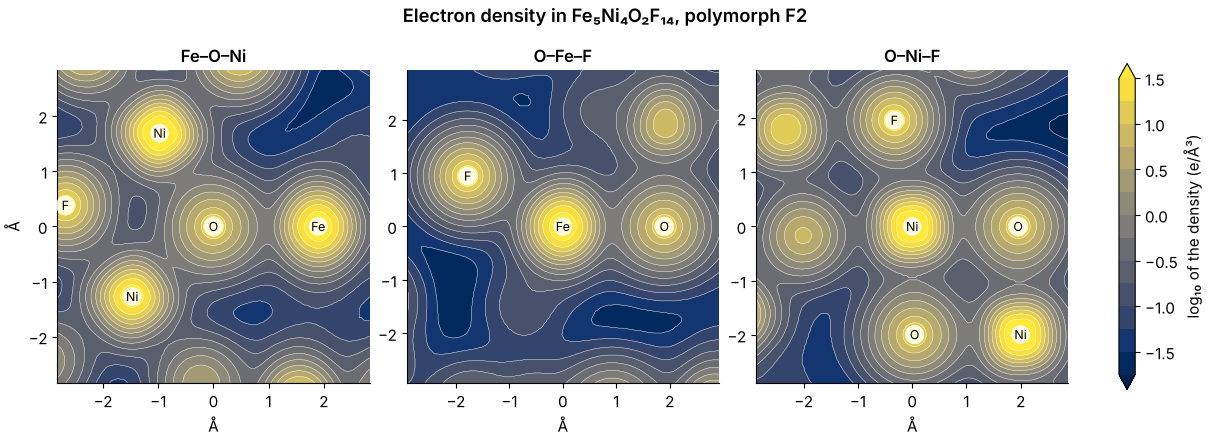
The density of all electrons in planes through Fe–O–Ni, O–Fe–F and O–Ni–F, with contours a quarter of a decade apart. Atoms within 0.35 Å of a plane are labelled.

The electron localisation function, ELF, is near 1 where electrons pair, 0.5 in a uniform gas, and near 0 between closed shells. It was found from the smooth valence orbitals, as the mean of the two spins', on a grid of 36×36×56 points, so it is only qualitative near a nucleus, and means nothing inside the cores. These are its values along the same lines.

| Share | Fe–O | Ni–O | Ni–F | Fe–F |
| --- | --- | --- | --- | --- |
| 0.25 | 0.66 | 0.40 | 0.39 | 0.68 |
| 0.30 | 0.55 | 0.26 | 0.26 | 0.57 |
| 0.35 | 0.35 | 0.16 | 0.16 | 0.35 |
| 0.40 | 0.19 | 0.10 | 0.09 | 0.16 |
| 0.45 | 0.14 | 0.09 | 0.06 | 0.09 |
| 0.50 | 0.24 | 0.22 | 0.10 | 0.14 |
| 0.55 | 0.46 | 0.47 | 0.30 | 0.34 |
| 0.60 | 0.68 | 0.71 | 0.58 | 0.58 |
| 0.65 | 0.81 | 0.83 | 0.77 | 0.76 |
| 0.70 | 0.84 | 0.85 | 0.83 | 0.83 |
| 0.75 | 0.82 | 0.83 | 0.83 | 0.83 |

| Pair | Mean ELF where the density is least |
| --- | --- |
| Fe–O | 0.21 |
| Ni–O | 0.15 |
| Ni–F | 0.07 |
| Fe–F | 0.09 |

Its maxima above 0.6 that lie over 0.45 Å from every nucleus mark bonding pairs, lone pairs, or the closed outer shell of an anion or a cation. One this close to a heavy atom can lie inside its core. In a void with almost no density the function is unreliable. Those over 0.5 Å beyond the nearest atom's covalent radius aren't listed. This is the highest beside each site.

| Nearest site | ELF | Fractional position | Distance (Å) | Next nearest | Its distance (Å) |
| --- | --- | --- | --- | --- | --- |
| O | 0.86 | 0.139 0.667 0.000 | 0.58 | Fe2 | 1.42 |
| F3 | 0.85 | 0.750 0.917 0.250 | 0.57 | Fe1 | 2.11 |
| F6 | 0.85 | 0.444 0.528 0.321 | 0.55 | Fe1 | 2.02 |
| F5 | 0.85 | 0.417 0.306 0.964 | 0.55 | Fe2 | 2.08 |
| F7 | 0.85 | 0.111 0.806 0.518 | 0.53 | Fe3 | 2.11 |
| F2 | 0.85 | 0.083 0.444 0.714 | 0.57 | Ni1 | 2.06 |
| F1 | 0.85 | 0.361 0.250 0.446 | 0.54 | Fe3 | 2.08 |
| F4 | 0.85 | 0.139 0.889 0.232 | 0.54 | Fe2 | 1.92 |
| Fe2 | 0.69 | 0.222 0.528 0.125 | 0.45 | F2 | 1.73 |
| Fe3 | 0.69 | 0.056 0.528 0.464 | 0.48 | F2 | 1.85 |
| Fe1 | 0.69 | 0.361 0.944 0.375 | 0.47 | F1 | 1.79 |

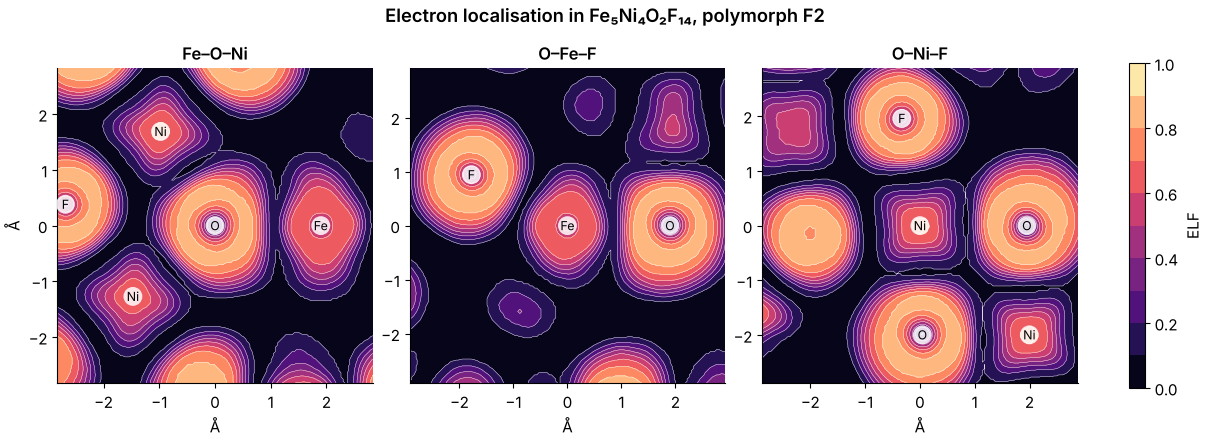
The electron localisation function of the valence electrons in planes through Fe–O–Ni, O–Fe–F and O–Ni–F. Atoms within 0.35 Å of a plane are labelled, and values inside their cores mean nothing. Any specks or ragged edges where the density is low are numerical noise.

VASP averages an electron's electrostatic energy in the smooth density over a small sphere round each nucleus. Between atoms of one element, a lower energy tends to bind the core electrons more tightly. It isn't a core level, which also feels exchange and correlation, and the true shape of the atom's own shells inside its sphere. So calculated core levels can split by more or less. These are VASP's values in eV, with the atoms in order of atomic number.

```
 average (electrostatic) potential at core
       1-119.7045       2-119.7043       3-119.0003       4-119.0763       5-119.0003
       6-119.1331       7-119.2180       8-119.3095       9-119.1332      10-119.1486
      11-119.3095      12-119.0623      13-119.0627      14-119.0764      15-119.2179
      16-119.1490      17 -91.6143      18 -91.4034      19 -91.4037      20 -91.6142
      21 -91.6074      22 -89.9606      23 -89.7653      24 -89.9609      25 -89.7627
```

| Site | Energy at the core (eV) | Below the element's mean (eV) | Madelung potential of the Bader charges (V) | Of the nominal charges (V) |
| --- | --- | --- | --- | --- |
| Fe1 | -91.614 | +0.09 | -17.13 | -21.30 |
| Fe2 | -91.404 | -0.13 | -15.92 | -21.59 |
| Fe3 | -91.607 | +0.08 | -17.12 | -21.32 |
| Ni1 | -89.961 | +0.10 | -16.81 | -22.95 |
| Ni2 | -89.764 | -0.10 | -15.42 | -22.47 |
| O | -119.704 | 0.00 | +15.93 | +23.69 |
| F1 | -119.000 | -0.14 | +9.34 | +11.91 |
| F2 | -119.076 | -0.06 | +9.55 | +12.26 |
| F3 | -119.133 | 0.00 | +9.25 | +12.20 |
| F4 | -119.218 | +0.08 | +9.89 | +12.78 |
| F5 | -119.309 | +0.17 | +10.19 | +13.31 |
| F6 | -119.149 | +0.01 | +9.48 | +12.27 |
| F7 | -119.062 | -0.07 | +9.15 | +11.97 |

The Madelung potentials are Ewald sums over point charges at the other nuclei. A higher one binds electrons more tightly, but it leaves out the atom's own charge and the shapes of its neighbours, so it need not follow small shifts. Their energy, E = ½ Σ qV, is -7.35 eV per atom with the Bader charges and -13.28 with the nominal ones.

## Thermal expansion and heat capacity of polymorph F2

The phonons here are calculated in the learned interatomic potential that was used for the structure search.

A harmonic crystal doesn't expand. A real one does because its frequencies change with strain, so that straining it can lower the phonons' free energy at the cost of some elastic energy. Two routes are taken. The first expands to first order about the static structure, which gives every direction. The second finds the least of the free energy over several volumes, which also gives the bulk modulus against temperature, but it keeps the static shape of the cell at each volume. Neither includes the change of frequency that the phonons' own amplitudes bring.

Polymorph F2's values are those of ordering F2-1 (P-1, 25 atoms) alone. It stands for 98% of the weight at 300 K, which is its own and that of any other orderings that weren't calculated and are assigned to it. It is periodic, so disorder among the sites isn't included.

### Polymorph F2

The ordering (P-1, 25 atoms) was taken from DFT and relaxed again in the learned potential, since phonons need a structure at rest in the forces that are used. Its volume went from 11.454 to 11.468 Å³ per atom, a change of 0.1%, and the furthest that an atom moved within the cell was 0.039 Å. The conventional cell is then a = 5.763, b = 5.823 and c = 9.206 Å, with α = 88.3°, β = 79.6° and γ = 70.7°.

The force constants come from moving each of the 25 atoms of the primitive cell by ±0.02 Å along three axes, in a supercell of 3350 atoms whose shortest repeat is 35.9 Å. On a mesh of 10×10×6 wave vectors, which avoids Γ, the frequencies reach 20.35 THz and average 8.52 THz. The lowest is 0.33 THz, so none is imaginary.

The mesh's modes are spread as follows, per atom of the crystal. Each mode is divided among the elements by their shares of its kinetic energy.

| Frequency (THz) | All | O | F | Fe | Ni |
| --- | --- | --- | --- | --- | --- |
| 0.00 to 0.68 | 0.0011 | 0.0000 | 0.0003 | 0.0004 | 0.0003 |
| 0.68 to 1.36 | 0.0105 | 0.0004 | 0.0034 | 0.0036 | 0.0031 |
| 1.36 to 2.04 | 0.0299 | 0.0011 | 0.0094 | 0.0106 | 0.0088 |
| 2.04 to 2.71 | 0.0800 | 0.0025 | 0.0232 | 0.0325 | 0.0218 |
| 2.71 to 3.39 | 0.1261 | 0.0031 | 0.0426 | 0.0477 | 0.0328 |
| 3.39 to 4.07 | 0.1877 | 0.0028 | 0.0845 | 0.0640 | 0.0365 |
| 4.07 to 4.75 | 0.1859 | 0.0029 | 0.0914 | 0.0575 | 0.0341 |
| 4.75 to 5.43 | 0.2164 | 0.0034 | 0.1148 | 0.0593 | 0.0390 |
| 5.43 to 6.11 | 0.2195 | 0.0035 | 0.1237 | 0.0543 | 0.0381 |
| 6.11 to 6.78 | 0.1617 | 0.0033 | 0.0834 | 0.0395 | 0.0356 |
| 6.78 to 7.46 | 0.1337 | 0.0023 | 0.0652 | 0.0334 | 0.0327 |
| 7.46 to 8.14 | 0.1640 | 0.0024 | 0.0855 | 0.0380 | 0.0381 |
| 8.14 to 8.82 | 0.1773 | 0.0033 | 0.1021 | 0.0380 | 0.0339 |
| 8.82 to 9.50 | 0.1695 | 0.0045 | 0.1113 | 0.0263 | 0.0273 |
| 9.50 to 10.18 | 0.1897 | 0.0028 | 0.1379 | 0.0235 | 0.0255 |
| 10.18 to 10.86 | 0.1396 | 0.0023 | 0.1101 | 0.0140 | 0.0132 |
| 10.86 to 11.53 | 0.0789 | 0.0021 | 0.0619 | 0.0083 | 0.0067 |
| 11.53 to 12.21 | 0.1116 | 0.0035 | 0.0888 | 0.0118 | 0.0075 |
| 12.21 to 12.89 | 0.1292 | 0.0067 | 0.1015 | 0.0117 | 0.0092 |
| 12.89 to 13.57 | 0.1003 | 0.0129 | 0.0727 | 0.0054 | 0.0093 |
| 13.57 to 14.25 | 0.0772 | 0.0208 | 0.0460 | 0.0034 | 0.0070 |
| 14.25 to 14.93 | 0.1119 | 0.0162 | 0.0813 | 0.0078 | 0.0066 |
| 14.93 to 15.60 | 0.0383 | 0.0053 | 0.0275 | 0.0025 | 0.0029 |
| 15.60 to 16.28 | 0.0179 | 0.0135 | 0.0023 | 0.0002 | 0.0018 |
| 16.28 to 16.96 | 0.0621 | 0.0491 | 0.0059 | 0.0008 | 0.0063 |
| 19.67 to 20.35 | 0.0800 | 0.0692 | 0.0033 | 0.0056 | 0.0018 |

#### Heat capacity and entropy

With x = hν/kT, a mode adds k·x²eˣ/(eˣ − 1)² to the heat capacity, k[x/(eˣ − 1) − ln(1 − e⁻ˣ)] to the entropy, and hν/2 + kT ln(1 − e⁻ˣ) to the free energy. These are averaged over the mesh, and given per atom. The mean square frequency is 89.95 THz², which corresponds to a Debye temperature of (h/k)·√(5⟨ν²⟩/3) = 588 K.

| T (K) | Free energy (meV) | Energy (meV) | Entropy (k) | Cv (k) | Cv (J/(g K)) |
| --- | --- | --- | --- | --- | --- |
| 0 | 52.84 | 52.84 | 0.0000 | 0.0000 | 0.0000 |
| 30 | 52.82 | 52.91 | 0.0352 | 0.1076 | 0.0275 |
| 40 | 52.77 | 53.05 | 0.0816 | 0.2264 | 0.0580 |
| 50 | 52.67 | 53.30 | 0.1473 | 0.3710 | 0.0950 |
| 75 | 52.12 | 54.53 | 0.3723 | 0.7677 | 0.1965 |
| 100 | 51.03 | 56.60 | 0.6458 | 1.1444 | 0.2930 |
| 125 | 49.33 | 59.42 | 0.9370 | 1.4682 | 0.3758 |
| 150 | 46.99 | 62.88 | 1.2291 | 1.7339 | 0.4439 |
| 200 | 40.48 | 71.24 | 1.7846 | 2.1181 | 0.5422 |
| 250 | 31.69 | 80.93 | 2.2857 | 2.3640 | 0.6052 |
| 300 | 20.86 | 91.49 | 2.7320 | 2.5252 | 0.6464 |
| 350 | 8.22 | 102.62 | 3.1299 | 2.6344 | 0.6744 |
| 400 | −6.05 | 114.15 | 3.4870 | 2.7110 | 0.6940 |
| 450 | −21.78 | 125.95 | 3.8097 | 2.7665 | 0.7082 |
| 500 | −38.84 | 137.97 | 4.1034 | 2.8077 | 0.7188 |
| 600 | −76.49 | 162.42 | 4.6207 | 2.8635 | 0.7330 |
| 700 | −118.26 | 187.26 | 5.0649 | 2.8983 | 0.7420 |
| 800 | −163.62 | 212.34 | 5.4535 | 2.9215 | 0.7479 |
| 900 | −212.13 | 237.59 | 5.7986 | 2.9376 | 0.7520 |
| 1000 | −263.45 | 262.95 | 6.1087 | 2.9492 | 0.7550 |

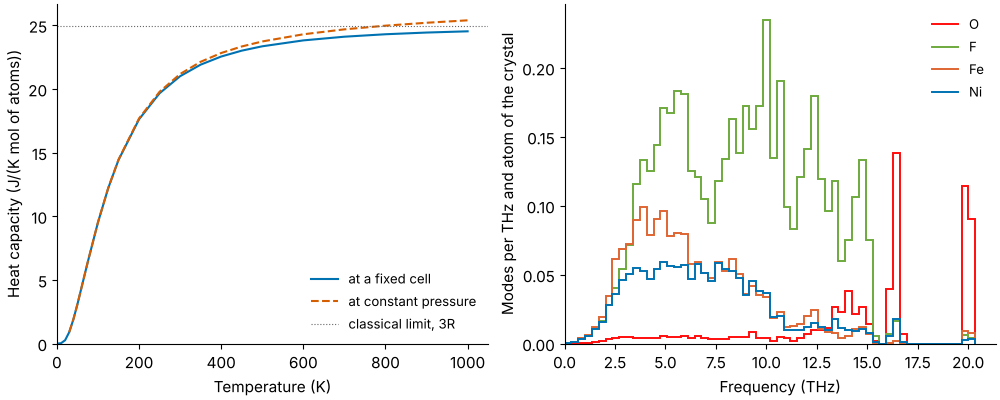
The lattice's heat capacity in F2 (left), and the density of the phonons from which it comes, divided among the elements by their shares of each mode's kinetic energy (right).

#### Stiffness

The cell was strained by ±0.6% in each of the six Voigt directions, with shears as engineering strains, and its atoms were relaxed each time. x, y and z are the Cartesian axes in which the conventional cell's unit vectors are a = (1.000, 0.000, 0.000), b = (0.330, 0.944, 0.000), c = (0.181, −0.032, 0.983). Stresses are in GPa, and positive in tension.

| Strain | xx | yy | zz | yz | xz | xy | Energy (meV/atom) | Largest shift (Å) |
| --- | --- | --- | --- | --- | --- | --- | --- | --- |
| +xx | 0.992 | 0.491 | 0.548 | −0.024 | 0.053 | 0.011 | 0.216 | 0.007 |
| −xx | −1.014 | −0.509 | −0.562 | 0.026 | −0.054 | −0.012 | 0.219 | 0.007 |
| +yy | 0.491 | 0.878 | 0.483 | 0.081 | 0.029 | −0.061 | 0.191 | 0.009 |
| −yy | −0.508 | −0.901 | −0.493 | −0.088 | −0.030 | 0.068 | 0.195 | 0.010 |
| +zz | 0.543 | 0.480 | 1.066 | 0.014 | 0.004 | 0.040 | 0.232 | 0.010 |
| −zz | −0.565 | −0.494 | −1.083 | −0.015 | −0.002 | −0.039 | 0.234 | 0.011 |
| +yz | −0.026 | 0.084 | 0.015 | 0.223 | 0.038 | 0.003 | 0.050 | 0.007 |
| −yz | 0.024 | −0.084 | −0.015 | −0.223 | −0.038 | −0.003 | 0.050 | 0.007 |
| +xz | 0.053 | 0.028 | 0.002 | 0.039 | 0.270 | −0.044 | 0.060 | 0.007 |
| −xz | −0.055 | −0.032 | −0.005 | −0.038 | −0.269 | 0.045 | 0.060 | 0.007 |
| +xy | 0.008 | −0.068 | 0.037 | 0.003 | −0.043 | 0.233 | 0.052 | 0.009 |
| −xy | −0.015 | 0.061 | −0.039 | −0.002 | 0.045 | −0.232 | 0.052 | 0.008 |

Each column of the stiffness is the difference between two such stresses over 0.012. So C₁₁ = (0.992 − (−1.014))/0.012 = 167.1 GPa. Making the matrix symmetric and giving it the relaxed structure's symmetry changes no entry by more than 0.2 GPa.

| C (GPa) | xx | yy | zz | yz | xz | xy |
| --- | --- | --- | --- | --- | --- | --- |
| xx | 167.1 | 83.3 | 92.4 | −4.2 | 9.0 | 1.9 |
| yy | 83.3 | 148.2 | 81.3 | 14.1 | 4.9 | −10.7 |
| zz | 92.4 | 81.3 | 179.1 | 2.5 | 0.6 | 6.5 |
| yz | −4.2 | 14.1 | 2.5 | 37.2 | 6.3 | 0.5 |
| xz | 9.0 | 4.9 | 0.6 | 6.3 | 45.0 | −7.4 |
| xy | 1.9 | −10.7 | 6.5 | 0.5 | −7.4 | 38.7 |

Its least eigenvalue is 26.0 GPa, so it resists every strain. Its inverse is the compliance S, and one over the sum of S's upper left nine entries is the static bulk modulus under even pressure, 109.5 GPa.

#### Grüneisen parameters

The force constants were calculated again in each of the twelve strained cells. A mode with eigenvector e and angular frequency ω then has γᵢ = −⟨e|∂D/∂εᵢ|e⟩/(2ω²) = −∂ln ω/∂εᵢ, where D is the dynamical matrix, and its volume parameter is the mean of γ along x, y and z. The optical modes at Γ are these. Modes within 0.005 THz share their mean. No separate long-range electric term is added to the phonons, so the splitting of longitudinal from transverse optical modes is missing at Γ and rough near it.

| Mode | THz | Mostly | γ xx | γ yy | γ zz | γ volume |
| --- | --- | --- | --- | --- | --- | --- |
| 4 | 2.53 | Fe 59% | −0.11 | 0.23 | −0.19 | −0.02 |
| 5 | 2.62 | Fe 41% | −0.52 | 0.05 | 0.65 | 0.06 |
| 6 | 3.02 | Ni 35% | 0.08 | 0.23 | 0.50 | 0.27 |
| 7 | 3.17 | Fe 43% | −0.99 | −0.28 | −0.46 | −0.58 |
| 8 | 3.46 | F 88% | −1.85 | 0.02 | −0.67 | −0.84 |
| 9 | 3.67 | F 70% | −1.31 | 0.50 | −0.58 | −0.47 |
| 10 | 3.78 | F 71% | −0.48 | 0.06 | −0.31 | −0.24 |
| 11 | 4.00 | Fe 52% | 0.23 | 0.34 | 0.57 | 0.38 |
| 12 | 4.15 | Fe 36% | −0.03 | 0.67 | 0.56 | 0.40 |
| 13 | 4.36 | F 57% | 0.19 | 0.10 | −0.28 | 0.00 |
| 14 | 4.59 | F 41% | 0.23 | 0.60 | 1.59 | 0.81 |
| 15 | 4.63 | F 50% | −0.18 | 0.16 | 0.61 | 0.20 |
| 16 | 4.69 | Ni 42% | 0.03 | 0.40 | 0.57 | 0.33 |
| 17 | 4.78 | F 69% | 0.01 | 0.13 | −0.32 | −0.06 |
| 18 | 4.98 | Fe 45% | 0.86 | 0.07 | 0.14 | 0.36 |
| 19 | 5.04 | Ni 46% | 0.67 | −0.11 | 0.19 | 0.25 |
| 20 | 5.14 | F 80% | −0.43 | 0.02 | −0.41 | −0.27 |
| 21 | 5.44 | F 66% | −0.37 | 0.57 | 1.27 | 0.49 |
| 22 | 5.50 | F 46% | 0.81 | 1.10 | 0.26 | 0.72 |
| 23 | 5.55 | F 74% | −0.91 | −0.05 | 0.61 | −0.12 |
| 24 | 5.84 | F 65% | 0.05 | 0.24 | 0.42 | 0.24 |
| 25 | 5.92 | F 54% | 0.88 | 0.45 | 1.07 | 0.80 |
| 26 | 6.05 | F 59% | 0.54 | 0.16 | 0.69 | 0.46 |
| 27 | 6.29 | F 54% | 0.99 | 0.67 | 1.15 | 0.93 |
| 28 | 6.51 | Ni 40% | 0.97 | 0.56 | 0.41 | 0.65 |
| 29 | 6.75 | F 53% | 1.31 | 1.04 | 1.61 | 1.32 |
| 30 | 6.89 | F 45% | 1.08 | 1.16 | 0.76 | 1.00 |
| 31 | 6.95 | F 48% | 1.15 | 1.71 | 1.12 | 1.33 |
| 32 | 7.16 | F 54% | 0.90 | 0.96 | 1.30 | 1.05 |
| 33 | 7.28 | Ni 48% | 1.05 | 0.62 | 1.20 | 0.96 |
| 34 | 7.38 | Fe 54% | 0.83 | 0.53 | 1.20 | 0.85 |
| 35 | 7.44 | F 53% | 1.14 | 1.32 | 1.39 | 1.28 |
| 36 | 7.58 | F 54% | 1.06 | 1.55 | 0.99 | 1.20 |
| 37 | 7.77 | Fe 48% | 1.43 | 1.94 | 1.41 | 1.59 |
| 38 | 7.84 | F 71% | 0.91 | 1.19 | 0.78 | 0.96 |
| 39 | 8.19 | F 73% | 1.19 | 1.79 | 2.02 | 1.67 |
| 40 | 8.36 | F 65% | 1.60 | 1.87 | 1.51 | 1.66 |
| 41 | 8.38 | F 45% | 0.98 | 1.02 | 1.53 | 1.18 |
| 42 | 8.54 | F 76% | 1.79 | 1.96 | 2.17 | 1.97 |
| 43 | 8.72 | F 56% | 1.56 | 1.04 | 1.09 | 1.23 |
| 44 | 9.04 | F 84% | 1.67 | 2.05 | 1.11 | 1.61 |
| 45 | 9.25 | F 74% | 1.54 | 2.04 | 1.43 | 1.67 |
| 46 | 9.33 | F 55% | 2.25 | 1.62 | 1.77 | 1.88 |
| 47 | 9.45 | F 50% | 1.44 | 1.55 | 1.38 | 1.46 |
| 48 | 9.60 | F 45% | 1.28 | 1.09 | 2.29 | 1.56 |
| 49 | 9.74 | F 79% | 1.85 | 1.66 | 2.29 | 1.94 |
| 50 | 9.74 | F 57% | 1.85 | 1.66 | 2.29 | 1.94 |
| 51 | 9.98 | F 83% | 1.90 | 2.87 | 1.73 | 2.17 |
| 52 | 10.07 | F 85% | 1.95 | 2.30 | 2.24 | 2.16 |
| 53 | 10.36 | F 85% | 2.32 | 2.15 | 2.43 | 2.30 |
| 54 | 10.65 | F 79% | 2.26 | 2.50 | 1.47 | 2.08 |
| 55 | 10.73 | F 83% | 2.30 | 1.53 | 1.85 | 1.89 |
| 56 | 11.07 | F 75% | 1.76 | 1.78 | 1.88 | 1.81 |
| 57 | 11.14 | F 82% | 1.99 | 2.09 | 2.07 | 2.05 |
| 58 | 11.57 | F 83% | 1.92 | 1.91 | 2.19 | 2.01 |
| 59 | 11.81 | F 75% | 2.17 | 1.75 | 1.10 | 1.67 |
| 60 | 12.14 | F 78% | 1.71 | 2.01 | 1.89 | 1.87 |
| 61 | 12.18 | F 77% | 2.26 | 1.74 | 2.58 | 2.19 |
| 62 | 12.24 | F 77% | 2.03 | 2.68 | 1.77 | 2.16 |
| 63 | 12.78 | F 70% | 2.06 | 1.29 | 2.64 | 1.99 |
| 64 | 12.98 | F 86% | 1.49 | 2.24 | 1.45 | 1.72 |
| 65 | 13.40 | F 59% | 1.26 | 0.86 | 1.04 | 1.05 |
| 66 | 13.54 | F 88% | 1.66 | 1.78 | 1.44 | 1.63 |
| 67 | 13.79 | F 55% | 1.50 | 0.90 | 1.38 | 1.26 |
| 68 | 14.09 | O 55% | 1.26 | 0.72 | 0.55 | 0.84 |
| 69 | 14.51 | F 74% | 1.62 | 0.95 | 1.58 | 1.39 |
| 70 | 14.70 | F 85% | 1.63 | 0.99 | 1.75 | 1.46 |
| 71 | 14.89 | F 89% | 1.52 | 1.23 | 1.42 | 1.39 |
| 72 | 16.13 | O 74% | 1.30 | 0.87 | 0.90 | 1.03 |
| 73 | 16.47 | O 81% | 0.96 | 0.75 | 1.11 | 0.94 |
| 74 | 19.76 | O 87% | 1.08 | 0.60 | 1.76 | 1.15 |
| 75 | 20.10 | O 86% | 1.01 | 0.68 | 1.70 | 1.13 |

Over the whole mesh, with the branches numbered by frequency at each wave vector:

| Branch | Range (THz) | Mean γ | Its standard deviation | Heat capacity at 300 K (k) | Mostly |
| --- | --- | --- | --- | --- | --- |
| 1 | 0.33 to 2.56 | −0.27 | 0.45 | 0.992 | Fe 37% |
| 2 | 0.40 to 2.84 | 0.21 | 0.40 | 0.990 | Fe 36% |
| 3 | 0.81 to 3.00 | 0.03 | 0.45 | 0.986 | Fe 43% |
| 4 | 1.97 to 3.16 | 0.11 | 0.37 | 0.984 | Fe 38% |
| 5 | 2.39 to 3.37 | −0.02 | 0.34 | 0.981 | Fe 39% |
| 6 | 2.97 to 3.50 | 0.04 | 0.34 | 0.978 | Fe 36% |
| 7 | 3.21 to 3.66 | 0.02 | 0.36 | 0.975 | F 40% |
| 8 | 3.36 to 3.87 | −0.05 | 0.31 | 0.973 | F 46% |
| 9 | 3.51 to 3.98 | 0.02 | 0.29 | 0.971 | F 46% |
| 10 | 3.66 to 4.08 | 0.01 | 0.24 | 0.969 | F 46% |
| 11 | 3.78 to 4.27 | 0.02 | 0.30 | 0.966 | F 50% |
| 12 | 3.98 to 4.37 | 0.10 | 0.27 | 0.964 | F 49% |
| 13 | 4.07 to 4.51 | 0.23 | 0.29 | 0.961 | F 49% |
| 14 | 4.16 to 4.67 | 0.29 | 0.28 | 0.958 | F 48% |
| 15 | 4.40 to 4.77 | 0.34 | 0.29 | 0.956 | F 48% |
| 16 | 4.55 to 4.96 | 0.29 | 0.28 | 0.953 | F 50% |
| 17 | 4.66 to 5.06 | 0.27 | 0.31 | 0.951 | F 52% |
| 18 | 4.83 to 5.14 | 0.30 | 0.23 | 0.949 | F 51% |
| 19 | 4.96 to 5.27 | 0.34 | 0.27 | 0.946 | F 53% |
| 20 | 5.06 to 5.38 | 0.36 | 0.26 | 0.944 | F 53% |
| 21 | 5.20 to 5.54 | 0.37 | 0.21 | 0.941 | F 57% |
| 22 | 5.29 to 5.72 | 0.42 | 0.22 | 0.938 | F 57% |
| 23 | 5.45 to 5.83 | 0.48 | 0.22 | 0.935 | F 57% |
| 24 | 5.56 to 5.96 | 0.53 | 0.20 | 0.932 | F 56% |
| 25 | 5.68 to 6.12 | 0.57 | 0.20 | 0.930 | F 56% |
| 26 | 5.81 to 6.20 | 0.67 | 0.20 | 0.927 | F 55% |
| 27 | 5.91 to 6.36 | 0.74 | 0.21 | 0.924 | F 55% |
| 28 | 6.03 to 6.56 | 0.77 | 0.20 | 0.920 | F 55% |
| 29 | 6.21 to 6.75 | 0.82 | 0.18 | 0.915 | F 50% |
| 30 | 6.36 to 6.86 | 0.80 | 0.18 | 0.911 | F 51% |
| 31 | 6.51 to 7.05 | 0.82 | 0.18 | 0.907 | F 48% |
| 32 | 6.73 to 7.19 | 0.89 | 0.16 | 0.903 | F 51% |
| 33 | 6.95 to 7.41 | 0.98 | 0.20 | 0.897 | F 47% |
| 34 | 7.14 to 7.69 | 1.21 | 0.30 | 0.891 | F 49% |
| 35 | 7.38 to 7.79 | 1.32 | 0.29 | 0.886 | F 49% |
| 36 | 7.53 to 7.99 | 1.38 | 0.28 | 0.881 | F 49% |
| 37 | 7.63 to 8.10 | 1.45 | 0.26 | 0.877 | F 50% |
| 38 | 7.76 to 8.27 | 1.50 | 0.29 | 0.872 | F 61% |
| 39 | 8.02 to 8.40 | 1.54 | 0.24 | 0.867 | F 60% |
| 40 | 8.16 to 8.57 | 1.52 | 0.26 | 0.863 | F 57% |
| 41 | 8.29 to 8.83 | 1.45 | 0.22 | 0.859 | F 54% |
| 42 | 8.50 to 8.92 | 1.48 | 0.24 | 0.853 | F 60% |
| 43 | 8.61 to 9.02 | 1.57 | 0.24 | 0.849 | F 66% |
| 44 | 8.88 to 9.32 | 1.58 | 0.27 | 0.843 | F 69% |
| 45 | 8.97 to 9.45 | 1.71 | 0.20 | 0.838 | F 65% |
| 46 | 9.11 to 9.55 | 1.72 | 0.23 | 0.833 | F 63% |
| 47 | 9.29 to 9.68 | 1.73 | 0.17 | 0.829 | F 63% |
| 48 | 9.45 to 9.85 | 1.84 | 0.25 | 0.823 | F 70% |
| 49 | 9.60 to 9.95 | 1.88 | 0.17 | 0.818 | F 72% |
| 50 | 9.78 to 10.08 | 1.91 | 0.18 | 0.813 | F 75% |
| 51 | 9.95 to 10.20 | 1.95 | 0.15 | 0.809 | F 75% |
| 52 | 10.07 to 10.33 | 1.92 | 0.14 | 0.805 | F 75% |
| 53 | 10.29 to 10.64 | 2.08 | 0.14 | 0.796 | F 80% |
| 54 | 10.48 to 10.74 | 2.03 | 0.13 | 0.791 | F 80% |
| 55 | 10.60 to 10.95 | 2.00 | 0.15 | 0.786 | F 80% |
| 56 | 10.90 to 11.36 | 1.97 | 0.08 | 0.775 | F 79% |
| 57 | 11.15 to 11.78 | 1.89 | 0.06 | 0.763 | F 77% |
| 58 | 11.51 to 11.93 | 1.99 | 0.06 | 0.752 | F 82% |
| 59 | 11.76 to 12.22 | 1.96 | 0.16 | 0.742 | F 78% |
| 60 | 12.04 to 12.38 | 2.01 | 0.16 | 0.735 | F 79% |
| 61 | 12.18 to 12.58 | 1.89 | 0.15 | 0.729 | F 78% |
| 62 | 12.26 to 12.84 | 1.83 | 0.18 | 0.723 | F 79% |
| 63 | 12.61 to 13.06 | 1.67 | 0.14 | 0.712 | F 78% |
| 64 | 12.76 to 13.36 | 1.62 | 0.18 | 0.703 | F 76% |
| 65 | 13.16 to 13.56 | 1.41 | 0.16 | 0.692 | F 70% |
| 66 | 13.38 to 13.83 | 1.30 | 0.20 | 0.683 | F 63% |
| 67 | 13.71 to 14.29 | 1.26 | 0.14 | 0.668 | F 59% |
| 68 | 13.95 to 14.68 | 1.32 | 0.21 | 0.656 | F 68% |
| 69 | 14.37 to 14.97 | 1.35 | 0.16 | 0.647 | F 75% |
| 70 | 14.59 to 15.18 | 1.17 | 0.27 | 0.639 | F 65% |
| 71 | 14.81 to 15.41 | 1.33 | 0.16 | 0.631 | F 78% |
| 72 | 16.12 to 16.42 | 0.99 | 0.04 | 0.585 | O 77% |
| 73 | 16.39 to 16.66 | 0.94 | 0.02 | 0.576 | O 80% |
| 74 | 19.73 to 19.98 | 1.16 | 0.01 | 0.460 | O 87% |
| 75 | 19.93 to 20.35 | 1.13 | 0.01 | 0.449 | O 87% |

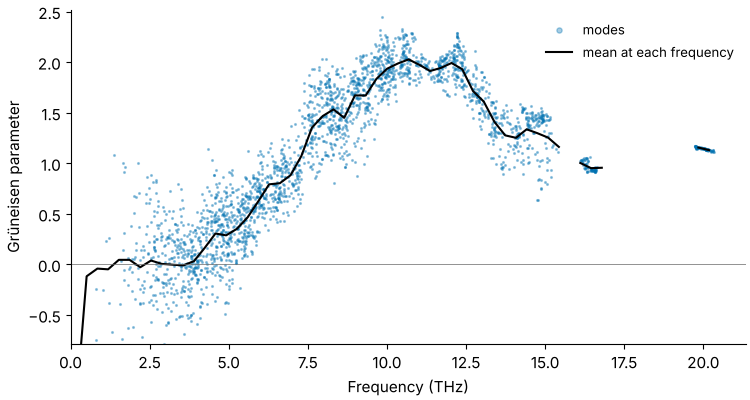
The volume Grüneisen parameters of 2,500 modes of F2 picked at random from the mesh, of which 5 lie outside the plot. A positive one softens as the crystal swells. Modes with a negative one hold 10.6% of the heat capacity at 300 K.

#### Expansion to first order

Warming at a fixed cell builds up a thermal pressure, positive in compression, whose slope with temperature is Σ c·γᵢ/V over the modes, where c is a mode's heat capacity. Letting the cell yield turns that into α = S·Σ c·γ/V. At 300 K, Cv = 2.5252 k per atom and V = 11.468 Å³ per atom, so Cv/V = 3.0401 MPa/K.

| Direction | γ, weighted by heat capacity | Thermal pressure's slope (MPa/K) | α (10⁻⁶/K) |
| --- | --- | --- | --- |
| xx | 0.951 | 2.892 | 6.84 |
| yy | 0.990 | 3.010 | 12.97 |
| zz | 1.004 | 3.051 | 7.54 |
| yz | 0.019 | 0.059 | −2.29 |
| xz | −0.043 | −0.130 | −4.86 |
| xy | 0.032 | 0.097 | 3.61 |

The first three add up to a volume coefficient of 27.4×10⁻⁶/K, and the shears are engineering strains. The tensor's principal values are 4.7, 8.7, 14.0×10⁻⁶/K. Zero-point motion alone swells the static cell by 0.85% in volume. The heat capacity at constant pressure adds T·V·α·C·α, which is 0.0206 k per atom at 300 K.

| T (K) | γ = αBV/Cv | α along a (10⁻⁶/K) | along b | along c | α volume | Volume over the static one (%) | Cp (J/(K mol of atoms)) |
| --- | --- | --- | --- | --- | --- | --- | --- |
| 30 | 0.125 | 0.01 | 0.50 | −0.40 | 0.15 | 0.851 | 0.895 |
| 40 | 0.189 | −0.05 | 1.12 | −0.62 | 0.47 | 0.852 | 1.882 |
| 50 | 0.267 | −0.08 | 1.89 | −0.68 | 1.09 | 0.852 | 3.085 |
| 75 | 0.471 | 0.25 | 4.07 | −0.16 | 3.98 | 0.858 | 6.384 |
| 100 | 0.636 | 1.11 | 6.20 | 0.92 | 8.00 | 0.873 | 9.521 |
| 125 | 0.750 | 2.18 | 8.01 | 2.09 | 12.10 | 0.898 | 12.222 |
| 150 | 0.826 | 3.22 | 9.47 | 3.15 | 15.76 | 0.933 | 14.446 |
| 200 | 0.915 | 4.91 | 11.47 | 4.82 | 21.31 | 1.027 | 17.681 |
| 250 | 0.960 | 6.06 | 12.68 | 5.95 | 24.95 | 1.143 | 19.775 |
| 300 | 0.985 | 6.84 | 13.43 | 6.71 | 27.35 | 1.274 | 21.167 |
| 350 | 1.001 | 7.37 | 13.92 | 7.25 | 28.98 | 1.416 | 22.128 |
| 400 | 1.011 | 7.74 | 14.26 | 7.63 | 30.13 | 1.563 | 22.817 |
| 450 | 1.018 | 8.02 | 14.49 | 7.90 | 30.96 | 1.716 | 23.330 |
| 500 | 1.023 | 8.22 | 14.66 | 8.11 | 31.57 | 1.873 | 23.724 |
| 600 | 1.029 | 8.49 | 14.89 | 8.40 | 32.41 | 2.193 | 24.288 |
| 700 | 1.033 | 8.67 | 15.03 | 8.58 | 32.93 | 2.520 | 24.675 |
| 800 | 1.036 | 8.78 | 15.13 | 8.70 | 33.27 | 2.851 | 24.964 |
| 900 | 1.038 | 8.86 | 15.19 | 8.78 | 33.51 | 3.185 | 25.193 |
| 1000 | 1.039 | 8.92 | 15.24 | 8.84 | 33.69 | 3.521 | 25.384 |

Under 30 K the mesh is too coarse for the few modes that count.

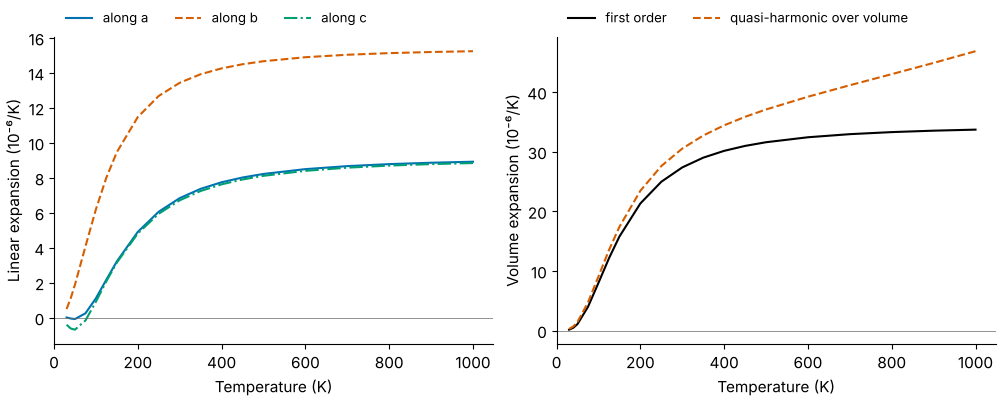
The coefficients of thermal expansion of F2, along the conventional cell's axes to first order (left) and of its volume (right). The quasi-harmonic curve ends where its least free energy leaves the volumes in the fit, or at 1,000 K.

#### The quasi-harmonic approximation over volume

At each of these volumes the cell's shape and the atoms were relaxed in the static potential, and the phonons were calculated again. Energies are in meV per atom, the static one being measured from the static minimum.

| Change (%) | Volume (Å³/atom) | Static energy | Static pressure (GPa) | Lowest mode (THz) | Mean (THz) | Phonons' free energy at 0 K | 300 K | 600 K | 900 K | In the fit |
| --- | --- | --- | --- | --- | --- | --- | --- | --- | --- | --- |
| −3.5 | 11.067 | 5.05 | 4.125 | 0.30 | 8.896 | 55.18 | 24.29 | −70.65 | −203.66 | yes |
| −2.0 | 11.239 | 1.61 | 2.286 | 0.32 | 8.733 | 54.17 | 22.84 | −73.11 | −207.23 | yes |
| −1.0 | 11.353 | 0.40 | 1.120 | 0.32 | 8.626 | 53.51 | 21.87 | −74.77 | −209.63 | yes |
| 0.0 | 11.468 | 0.00 | 0.000 | 0.33 | 8.517 | 52.84 | 20.86 | −76.49 | −212.13 | yes |
| 1.0 | 11.583 | 0.39 | −1.071 | 0.33 | 8.411 | 52.18 | 19.87 | −78.20 | −214.62 | yes |
| 2.0 | 11.697 | 1.52 | −2.096 | 0.34 | 8.303 | 51.51 | 18.84 | −79.99 | −217.22 | yes |
| 3.5 | 11.869 | 4.56 | −3.543 | 0.34 | 8.144 | 50.52 | 17.28 | −82.72 | −221.20 | yes |
| 5.0 | 12.041 | 9.09 | −4.886 | 0.35 | 7.989 | 49.56 | 15.71 | −85.48 | −225.23 | yes |
| 7.0 | 12.271 | 17.28 | −6.522 | 0.34 | 7.784 | 48.29 | 13.58 | −89.26 | −230.77 | yes |
| 9.5 | 12.557 | 30.55 | −8.283 | 0.32 | 7.542 | 46.78 | 10.89 | −94.12 | −237.91 | yes |

The static energy is fitted by a third-order Birch–Murnaghan curve, which gives the calculated pressures within 0.05 GPa, and the phonons' free energy by a parabola, which misses it at 300 K by at most 0.017 meV per atom. Their sum F is least at the equilibrium volume. There B = V·∂²F/∂V², α = (∂s/∂V)/B with s the entropy, and Cp = Cv + T·V·B·α².

| T (K) | Volume (Å³/atom) | B (GPa) | α volume (10⁻⁶/K) | The same to first order | Cp (J/(K mol of atoms)) |
| --- | --- | --- | --- | --- | --- |
| 0 | 11.5652 | 106.8 | 0.0 | 0.0 | 0.000 |
| 50 | 11.5656 | 106.8 | 1.5 | 1.1 | 3.109 |
| 75 | 11.5663 | 106.6 | 4.7 | 4.0 | 6.455 |
| 100 | 11.5682 | 106.4 | 9.1 | 8.0 | 9.634 |
| 125 | 11.5715 | 106.0 | 13.5 | 12.1 | 12.362 |
| 150 | 11.5760 | 105.6 | 17.4 | 15.8 | 14.597 |
| 200 | 11.5879 | 104.6 | 23.4 | 21.3 | 17.835 |
| 250 | 11.6028 | 103.6 | 27.6 | 24.9 | 19.924 |
| 300 | 11.6196 | 102.5 | 30.5 | 27.4 | 21.313 |
| 350 | 11.6382 | 101.4 | 32.7 | 29.0 | 22.276 |
| 400 | 11.6576 | 100.3 | 34.4 | 30.1 | 22.970 |
| 450 | 11.6781 | 99.2 | 35.8 | 31.0 | 23.492 |
| 500 | 11.6994 | 98.0 | 37.1 | 31.6 | 23.899 |
| 600 | 11.7441 | 95.6 | 39.2 | 32.4 | 24.501 |
| 700 | 11.7914 | 93.2 | 41.1 | 32.9 | 24.942 |
| 800 | 11.8410 | 90.8 | 43.0 | 33.3 | 25.301 |
| 900 | 11.8932 | 88.2 | 44.9 | 33.5 | 25.618 |
| 1000 | 11.9480 | 85.7 | 46.8 | 33.7 | 25.918 |

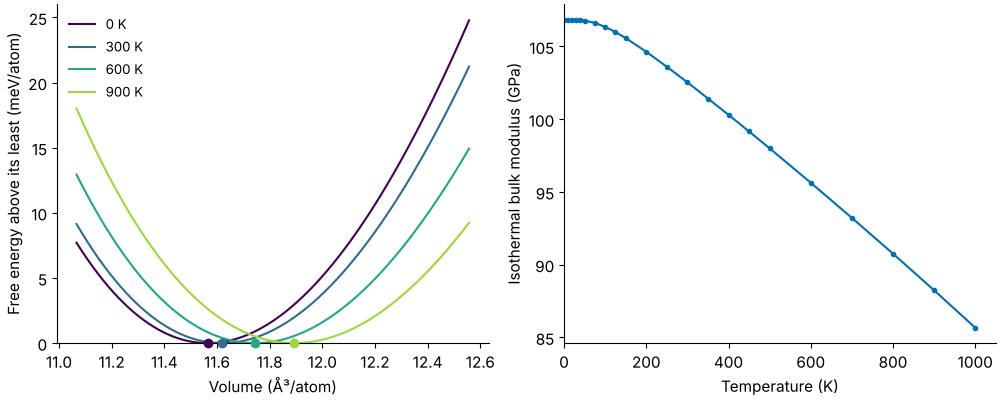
The fitted quasi-harmonic free energy of F2 against volume, each curve measured from its own lowest value, with a dot on each minimum that lies inside the range (left). The bulk modulus is the curvature at the minimum (right).

#### Error bars

The first-order calculation was repeated with a supercell of 1500 atoms, a mesh of 8×8×4 and strains of ±1.0%. Its lowest mode is 0.46 THz. At 300 K the two runs give the following.

| Run | α along a (10⁻⁶/K) | along b | along c | α volume | γ = αBV/Cv | Static B (GPa) | Cp (J/(K mol of atoms)) | Entropy (J/(K mol of atoms)) |
| --- | --- | --- | --- | --- | --- | --- | --- | --- |
| Main | 6.84 | 13.43 | 6.71 | 27.35 | 0.99 | 109.49 | 21.17 | 22.71 |
| Repeated | 7.09 | 12.85 | 6.85 | 27.31 | 0.98 | 109.52 | 21.17 | 22.71 |

The fit over volume was repeated without an outer volume.

| Fit | B (GPa) | α volume (10⁻⁶/K) |
| --- | --- | --- |
| All volumes | 102.54 | 30.51 |
| Without the smallest | 103.13 | 30.34 |
| Without the largest | 102.43 | 30.55 |

| Value | Source | Arithmetic | Change |
| --- | --- | --- | --- |
| Volume expansion, first order (10⁻⁶/K) | supercell, mesh and strain | 27.31 − 27.35 | −0.04 |
| Volume expansion, first order (10⁻⁶/K) | the two theories | 30.51 − 27.35 | 3.16 |
| Volume expansion, quasi-harmonic over volume (10⁻⁶/K) | the two theories | 27.35 − 30.51 | −3.16 |
| Volume expansion, quasi-harmonic over volume (10⁻⁶/K) | the fit's range | 30.34 − 30.51 | −0.17 |
| Grüneisen parameter, αBV/Cv | supercell, mesh and strain | 0.98 − 0.99 | −0.01 |
| Grüneisen parameter, αBV/Cv | the two theories | 3.16 × 0.0360, which is BV/Cv in 10⁶ K | 0.11 |
| Cp (J/(K mol of atoms)) | supercell, mesh and strain | 21.17 − 21.17 | 0.00 |
| Cp (J/(K mol of atoms)) | the expansion's bar | 2 × 3.16/27.35 × 0.17, which is Cp − Cv | 0.04 |
| Vibrational entropy (J/(K mol of atoms)) | supercell, mesh and strain | 22.71 − 22.71 | 0.00 |
| Static bulk modulus (GPa) | supercell, mesh and strain | 109.52 − 109.49 | 0.03 |
| Bulk modulus, quasi-harmonic over volume (GPa) | the fit's range | 103.13 − 102.54 | 0.59 |

A value's bar is the root of the sum of the squares of its changes, and at least one in the last place that is printed.

### The polymorph's values

| At 300 K | Value | Error bar | The bar covers |
| --- | --- | --- | --- |
| Volume expansion, first order (10⁻⁶/K) | 27.4 | ±3.2 | supercell, mesh and strain; the two theories |
| Volume expansion, quasi-harmonic over volume (10⁻⁶/K) | 30.5 | ±3.2 | the two theories; the fit's range |
| Grüneisen parameter, αBV/Cv | 0.99 | ±0.11 | supercell, mesh and strain; the two theories |
| Cp (J/(K mol of atoms)) | 21.17 | ±0.04 | supercell, mesh and strain; the expansion's bar |
| Vibrational entropy (J/(K mol of atoms)) | 22.71 | ±0.01 | supercell, mesh and strain |
| Static bulk modulus (GPa) | 109.5 | ±0.1 | supercell, mesh and strain |
| Bulk modulus, quasi-harmonic over volume (GPa) | 102.5 | ±0.6 | the fit's range |
| Cp (J/(g K)) | 0.652 | ±0.001 | supercell, mesh and strain; the expansion's bar |
| Debye temperature of the hot limit, from the mean square frequency (K) | 588 | not calculated | nothing |

The linear expansion of F2 at 300 K, to first order and in 10⁻⁶/K, is:

| Run | Along a | Along b | Along c | Least principal value | Middle | Greatest |
| --- | --- | --- | --- | --- | --- | --- |
| Main | 6.8 | 13.4 | 6.7 | 4.7 | 8.7 | 14.0 |
| Repeated with other settings | 7.1 | 12.9 | 6.8 | 4.7 | 9.3 | 13.4 |

No bar covers anharmonicity beyond the quasi-harmonic level or the functional's error. The potential has no spins, so magnetic order, its heat capacity and its coupling to the lattice are left out. No separate long-range electric term is added to the phonons, so the splitting of longitudinal from transverse optical modes is missing at Γ and rough near it. Values above room temperature assume that the phase survives.

## Thermal conductivity of the lattice of polymorph F2

The phonons here are calculated in the learned interatomic potential that was used for the structure search.

Phonons carry heat in two ways. Each mode travels as a particle until it is scattered, which gives κ = Σ c·v·v·τ/V from its heat capacity c, group velocity v and lifetime τ. Where branches lie closer together than their widths, heat also passes between them like a wave. That second part, the coherence, comes from the terms of the Green–Kubo formula that join two different branches at one wave vector, each weighted by a Lorentzian of their difference in frequency with the sum of their widths. It is negligible in simple crystals, but its share grows with temperature, and it can dominate in large or soft cells. Both need the modes' widths, and so the cubic part of the energy.

Polymorph F2's values are those of ordering F2-1 (P-1, 25 atoms) alone. It stands for 98% of the weight at 300 K, which is its own and that of any other orderings that weren't calculated and are assigned to it. It is periodic, so disorder among the sites isn't included.

### Polymorph F2

The structure (25 atoms in the primitive cell) is at rest in the potential, and its harmonic constants come from a supercell of 3350 atoms.

#### How anharmonic it is

Six supercells were drawn at each temperature from the harmonic phonons' own distribution of displacements, with zero-point motion and without modes under 0.3 THz. The measure is the rms of the force that the harmonic constants miss, over the rms of the whole force. The test's supercell is smaller than the phonons', and has harmonic constants of its own. Perturbation theory is taken here to be rough where that passes 0.4.

| T (K) | All atoms | O | F | Fe | Ni |
| --- | --- | --- | --- | --- | --- |
| 100 | 0.209 | 0.168 | 0.205 | 0.236 | 0.221 |
| 300 | 0.262 | 0.189 | 0.267 | 0.280 | 0.277 |
| 600 | 0.376 | 0.286 | 0.385 | 0.378 | 0.398 |

#### Third-order force constants

Each atom of the primitive cell was moved by ±0.03 Å along each axis, together with each atom within 4.96 Å of it, in a supercell of 175 atoms. That took 40,428 supercells. From the force F on a third atom, Φ = −[F(+,+) − F(+,−) − F(−,+) + F(−,−)]/(4h²), where h is the step. The constants were kept for the 24,199 ordered sets of three atoms, the first in the primitive cell, that all lie within that range of one another. They should not depend on the order of the three, and averaging over the orders changed them by 1.05%. They should also sum to zero over any one atom, since moving the whole crystal costs nothing. The cut-off breaks that rule slightly, and restoring it changed them by 0.94%.

#### Widths

A mode decays into two others, or merges with one, at a rate given by the golden rule, and its width is that rate over 2π. The sum runs over a mesh of 280 wave vectors, of which 141 are distinct, with tetrahedra for the conservation of energy. Natural isotopes add a width that doesn't depend on temperature. Widths here are full widths in THz, and a lifetime is τ = 1/(2π × width). These are the optical modes at Γ. The rule fails for a mode that is wider than its frequency, and overstates the isotopes' width in a flat branch. No separate long-range electric term is added to the phonons, so the splitting of longitudinal from transverse optical modes is missing at Γ and rough near it.

| Mode | THz | Width at 100 K | 300 K | 600 K | From isotopes | Lifetime at 300 K (ps) |
| --- | --- | --- | --- | --- | --- | --- |
| 4 | 2.53 | 0.0093 | 0.0526 | 0.1139 | 0.0001 | 3.02 |
| 5 | 2.62 | 0.0103 | 0.0524 | 0.1123 | 0.0003 | 3.02 |
| 6 | 3.02 | 0.0087 | 0.0455 | 0.0984 | 0.0003 | 3.48 |
| 7 | 3.17 | 0.0056 | 0.0301 | 0.0648 | 0.0002 | 5.26 |
| 8 | 3.46 | 0.0155 | 0.0809 | 0.1732 | 0.0001 | 1.97 |
| 9 | 3.67 | 0.0166 | 0.0884 | 0.1892 | 0.0002 | 1.80 |
| 10 | 3.78 | 0.0103 | 0.0585 | 0.1270 | 0.0005 | 2.70 |
| 11 | 4.00 | 0.0134 | 0.0771 | 0.1689 | 0.0003 | 2.06 |
| 12 | 4.15 | 0.0230 | 0.1198 | 0.2559 | 0.0005 | 1.32 |
| 13 | 4.36 | 0.0130 | 0.0739 | 0.1616 | 0.0002 | 2.15 |
| 14 | 4.59 | 0.0429 | 0.2131 | 0.4530 | 0.0006 | 0.745 |
| 15 | 4.63 | 0.0188 | 0.0876 | 0.1862 | 0.0005 | 1.81 |
| 16 | 4.69 | 0.0133 | 0.0704 | 0.1525 | 0.0011 | 2.23 |
| 17 | 4.78 | 0.0142 | 0.0746 | 0.1602 | 0.0003 | 2.12 |
| 18 | 4.98 | 0.0138 | 0.0749 | 0.1619 | 0.0008 | 2.10 |
| 19 | 5.04 | 0.0114 | 0.0604 | 0.1311 | 0.0010 | 2.59 |
| 20 | 5.14 | 0.0166 | 0.0773 | 0.1646 | 0.0003 | 2.05 |
| 21 | 5.44 | 0.0242 | 0.1091 | 0.2315 | 0.0004 | 1.45 |
| 22 | 5.50 | 0.0182 | 0.0853 | 0.1827 | 0.0005 | 1.86 |
| 23 | 5.55 | 0.0317 | 0.1397 | 0.2943 | 0.0004 | 1.14 |
| 24 | 5.84 | 0.0199 | 0.0914 | 0.1955 | 0.0005 | 1.73 |
| 25 | 5.92 | 0.0232 | 0.1134 | 0.2443 | 0.0005 | 1.40 |
| 26 | 6.05 | 0.0170 | 0.0814 | 0.1749 | 0.0008 | 1.94 |
| 27 | 6.29 | 0.0207 | 0.0899 | 0.1909 | 0.0006 | 1.76 |
| 28 | 6.51 | 0.0253 | 0.1018 | 0.2144 | 0.0015 | 1.54 |
| 29 | 6.75 | 0.0361 | 0.1536 | 0.3265 | 0.0005 | 1.03 |
| 30 | 6.89 | 0.0400 | 0.1473 | 0.3068 | 0.0009 | 1.07 |
| 31 | 6.95 | 0.0436 | 0.1645 | 0.3433 | 0.0010 | 0.962 |
| 32 | 7.16 | 0.0386 | 0.1406 | 0.2926 | 0.0016 | 1.12 |
| 33 | 7.28 | 0.0328 | 0.1271 | 0.2687 | 0.0025 | 1.23 |
| 34 | 7.38 | 0.0434 | 0.1404 | 0.2874 | 0.0014 | 1.12 |
| 35 | 7.44 | 0.0407 | 0.1482 | 0.3097 | 0.0003 | 1.07 |
| 36 | 7.58 | 0.0604 | 0.1940 | 0.3972 | 0.0020 | 0.812 |
| 37 | 7.77 | 0.0777 | 0.2467 | 0.5024 | 0.0024 | 0.639 |
| 38 | 7.84 | 0.0388 | 0.1264 | 0.2588 | 0.0011 | 1.25 |
| 39 | 8.19 | 0.1009 | 0.3066 | 0.6231 | 0.0009 | 0.518 |
| 40 | 8.36 | 0.0668 | 0.2146 | 0.4401 | 0.0012 | 0.738 |
| 41 | 8.38 | 0.1249 | 0.3340 | 0.6646 | 0.0017 | 0.474 |
| 42 | 8.54 | 0.0586 | 0.1988 | 0.4108 | 0.0005 | 0.798 |
| 43 | 8.72 | 0.0642 | 0.2012 | 0.4121 | 0.0009 | 0.788 |
| 44 | 9.04 | 0.0764 | 0.2339 | 0.4761 | 0.0005 | 0.679 |
| 45 | 9.25 | 0.0778 | 0.2297 | 0.4659 | 0.0009 | 0.690 |
| 46 | 9.33 | 0.0854 | 0.2643 | 0.5399 | 0.0010 | 0.600 |
| 47 | 9.45 | 0.0596 | 0.1899 | 0.3905 | 0.0034 | 0.823 |
| 48 | 9.60 | 0.0778 | 0.2227 | 0.4500 | 0.0051 | 0.699 |
| 49 | 9.74 | 0.1103 | 0.3062 | 0.6142 | 0.0009 | 0.518 |
| 50 | 9.74 | 0.0937 | 0.2582 | 0.5183 | 0.0019 | 0.612 |
| 51 | 9.98 | 0.0777 | 0.2332 | 0.4734 | 0.0007 | 0.680 |
| 52 | 10.07 | 0.0868 | 0.2396 | 0.4802 | 0.0005 | 0.663 |
| 53 | 10.36 | 0.1366 | 0.3723 | 0.7451 | 0.0006 | 0.427 |
| 54 | 10.65 | 0.0894 | 0.2307 | 0.4574 | 0.0012 | 0.686 |
| 55 | 10.73 | 0.0992 | 0.2570 | 0.5097 | 0.0005 | 0.618 |
| 56 | 11.07 | 0.0920 | 0.2400 | 0.4799 | 0.0002 | 0.662 |
| 57 | 11.14 | 0.1031 | 0.2555 | 0.5033 | 0.0001 | 0.623 |
| 58 | 11.57 | 0.0997 | 0.2522 | 0.4993 | 0.0004 | 0.630 |
| 59 | 11.81 | 0.0708 | 0.1734 | 0.3421 | 0.0005 | 0.915 |
| 60 | 12.14 | 0.1011 | 0.2375 | 0.4631 | 0.0014 | 0.666 |
| 61 | 12.18 | 0.1395 | 0.3276 | 0.6382 | 0.0002 | 0.485 |
| 62 | 12.24 | 0.1132 | 0.2625 | 0.5103 | 0.0014 | 0.603 |
| 63 | 12.78 | 0.1211 | 0.2814 | 0.5483 | 0.0007 | 0.564 |
| 64 | 12.98 | 0.1649 | 0.3572 | 0.6852 | 0.0005 | 0.445 |
| 65 | 13.40 | 0.1911 | 0.3891 | 0.7381 | 0.0042 | 0.405 |
| 66 | 13.54 | 0.2110 | 0.4347 | 0.8271 | 0.0005 | 0.366 |
| 67 | 13.79 | 0.1789 | 0.3685 | 0.7010 | 0.0008 | 0.431 |
| 68 | 14.09 | 0.0841 | 0.1752 | 0.3347 | 0.0054 | 0.881 |
| 69 | 14.51 | 0.2429 | 0.4757 | 0.8945 | 0.0007 | 0.334 |
| 70 | 14.70 | 0.1700 | 0.3327 | 0.6252 | 0.0005 | 0.478 |
| 71 | 14.89 | 0.2427 | 0.4687 | 0.8786 | 0.0003 | 0.339 |
| 72 | 16.13 | 0.1136 | 0.2202 | 0.4142 | 0.0013 | 0.718 |
| 73 | 16.47 | 0.1054 | 0.2128 | 0.4045 | 0.0229 | 0.675 |
| 74 | 19.76 | 0.1418 | 0.2390 | 0.4302 | 0.0778 | 0.502 |
| 75 | 20.10 | 0.1565 | 0.2550 | 0.4551 | 0.0256 | 0.567 |

Over the whole mesh at 300 K, with the branches numbered by frequency and the means weighted by heat capacity:

| Branch | Mean THz | Heat capacity (kJ/(m³ K)) | Mean speed (km/s) | Mean width (THz) | Particle conductivity (mW/(m K)) |
| --- | --- | --- | --- | --- | --- |
| 1 | 1.86 | 47.6 | 2.158 | 0.0246 | 968.3 |
| 2 | 2.09 | 47.5 | 2.128 | 0.0329 | 691.8 |
| 3 | 2.53 | 47.3 | 1.809 | 0.0400 | 607.0 |
| 4 | 2.76 | 47.4 | 1.311 | 0.0473 | 124.9 |
| 5 | 3.01 | 47.2 | 1.212 | 0.0506 | 128.7 |
| 6 | 3.27 | 47.1 | 1.006 | 0.0603 | 56.7 |
| 7 | 3.44 | 47.0 | 0.745 | 0.0665 | 26.9 |
| 8 | 3.59 | 46.9 | 0.889 | 0.0663 | 43.9 |
| 9 | 3.74 | 46.7 | 0.808 | 0.0684 | 32.7 |
| 10 | 3.87 | 46.6 | 0.694 | 0.0676 | 21.8 |
| 11 | 4.02 | 46.5 | 0.760 | 0.0754 | 26.4 |
| 12 | 4.16 | 46.4 | 0.721 | 0.0808 | 21.2 |
| 13 | 4.31 | 46.3 | 0.857 | 0.0873 | 29.1 |
| 14 | 4.47 | 46.2 | 0.809 | 0.0870 | 26.3 |
| 15 | 4.60 | 46.0 | 0.732 | 0.0910 | 19.8 |
| 16 | 4.74 | 45.9 | 0.785 | 0.0825 | 23.0 |
| 17 | 4.86 | 45.8 | 0.758 | 0.0820 | 21.7 |
| 18 | 4.99 | 45.7 | 0.734 | 0.0800 | 21.7 |
| 19 | 5.11 | 45.6 | 0.726 | 0.0832 | 19.8 |
| 20 | 5.23 | 45.4 | 0.771 | 0.0841 | 21.2 |
| 21 | 5.37 | 45.3 | 0.741 | 0.0866 | 20.3 |
| 22 | 5.50 | 45.2 | 0.792 | 0.0877 | 21.8 |
| 23 | 5.62 | 45.0 | 0.699 | 0.0919 | 16.0 |
| 24 | 5.75 | 44.9 | 0.760 | 0.0925 | 18.5 |
| 25 | 5.87 | 44.8 | 0.691 | 0.0940 | 15.5 |
| 26 | 5.99 | 44.6 | 0.705 | 0.1015 | 14.7 |
| 27 | 6.12 | 44.5 | 0.764 | 0.1046 | 16.3 |
| 28 | 6.28 | 44.3 | 0.842 | 0.1078 | 18.6 |
| 29 | 6.47 | 44.1 | 0.937 | 0.1090 | 22.4 |
| 30 | 6.62 | 43.9 | 0.856 | 0.1153 | 17.9 |
| 31 | 6.78 | 43.7 | 0.845 | 0.1165 | 17.2 |
| 32 | 6.95 | 43.5 | 0.858 | 0.1252 | 16.4 |
| 33 | 7.18 | 43.2 | 0.968 | 0.1372 | 18.7 |
| 34 | 7.38 | 42.9 | 0.928 | 0.1792 | 14.3 |
| 35 | 7.59 | 42.7 | 0.783 | 0.1975 | 9.2 |
| 36 | 7.75 | 42.4 | 0.782 | 0.2182 | 8.7 |
| 37 | 7.89 | 42.2 | 0.794 | 0.2394 | 7.8 |
| 38 | 8.08 | 42.0 | 0.702 | 0.2610 | 6.4 |
| 39 | 8.22 | 41.8 | 0.611 | 0.2472 | 4.7 |
| 40 | 8.36 | 41.6 | 0.641 | 0.2296 | 5.3 |
| 41 | 8.51 | 41.4 | 0.719 | 0.2223 | 6.4 |
| 42 | 8.69 | 41.1 | 0.644 | 0.2187 | 5.1 |
| 43 | 8.82 | 40.9 | 0.555 | 0.2224 | 3.8 |
| 44 | 9.02 | 40.6 | 0.515 | 0.2288 | 3.0 |
| 45 | 9.17 | 40.4 | 0.624 | 0.2305 | 4.2 |
| 46 | 9.33 | 40.1 | 0.571 | 0.2393 | 3.4 |
| 47 | 9.48 | 39.9 | 0.517 | 0.2416 | 2.8 |
| 48 | 9.66 | 39.6 | 0.533 | 0.2516 | 2.9 |
| 49 | 9.80 | 39.4 | 0.452 | 0.2504 | 2.2 |
| 50 | 9.96 | 39.1 | 0.390 | 0.2560 | 1.6 |
| 51 | 10.06 | 39.0 | 0.367 | 0.2501 | 1.4 |
| 52 | 10.20 | 38.8 | 0.409 | 0.2574 | 1.6 |
| 53 | 10.46 | 38.3 | 0.412 | 0.2992 | 1.4 |
| 54 | 10.60 | 38.1 | 0.388 | 0.3038 | 1.2 |
| 55 | 10.77 | 37.8 | 0.535 | 0.2909 | 2.5 |
| 56 | 11.07 | 37.3 | 0.486 | 0.2767 | 2.2 |
| 57 | 11.42 | 36.7 | 0.574 | 0.2416 | 3.2 |
| 58 | 11.71 | 36.2 | 0.503 | 0.2716 | 2.2 |
| 59 | 12.01 | 35.7 | 0.592 | 0.2660 | 3.2 |
| 60 | 12.21 | 35.4 | 0.390 | 0.2870 | 1.3 |
| 61 | 12.36 | 35.1 | 0.543 | 0.2990 | 2.3 |
| 62 | 12.54 | 34.8 | 0.749 | 0.3204 | 4.4 |
| 63 | 12.84 | 34.3 | 0.668 | 0.3237 | 3.3 |
| 64 | 13.08 | 33.8 | 0.917 | 0.3428 | 5.8 |
| 65 | 13.39 | 33.3 | 0.569 | 0.3684 | 2.4 |
| 66 | 13.62 | 32.9 | 0.703 | 0.3617 | 3.2 |
| 67 | 14.04 | 32.2 | 0.702 | 0.3631 | 3.5 |
| 68 | 14.34 | 31.6 | 0.839 | 0.3608 | 4.0 |
| 69 | 14.60 | 31.2 | 0.600 | 0.4191 | 1.8 |
| 70 | 14.80 | 30.8 | 0.590 | 0.3680 | 2.0 |
| 71 | 15.04 | 30.4 | 0.614 | 0.4714 | 1.7 |
| 72 | 16.28 | 28.2 | 0.355 | 0.2542 | 1.0 |
| 73 | 16.52 | 27.7 | 0.315 | 0.2660 | 0.7 |
| 74 | 19.82 | 22.1 | 0.232 | 0.2986 | 0.3 |
| 75 | 20.15 | 21.6 | 0.440 | 0.2664 | 0.9 |

The heat capacity comes to 3.04 MJ/(m³ K), and the last column to 3.32 W/(m K). The mean mode moves at 0.76 km/s and has a width of 0.18 THz, against a mean spacing between branches of 20.35/75 = 0.27 THz. Weighted by the particle conductivity, the median speed is 2.62 km/s, the median lifetime 7.0 ps and the median mean free path 20 nm.

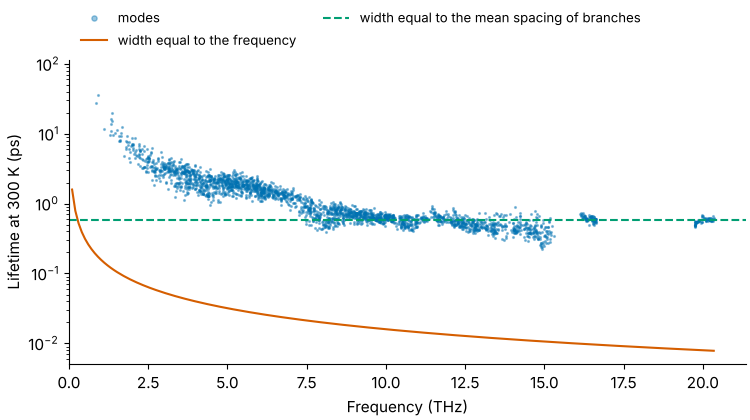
The lifetimes at 300 K of 2,500 modes of F2, picked at random from the mesh's distinct wave vectors. Modes below the dashed line overlap their neighbours, as do some above it where branches crowd. Below the solid line a mode would hardly oscillate, and none of those drawn lies there.

#### The conductivity

Conductivities are in W/(m K). x, y and z are the Cartesian axes in which the conventional cell's unit vectors are a = (1.000, 0.000, 0.000), b = (0.330, 0.944, 0.000), c = (0.181, −0.032, 0.983).

| T (K) | xx | yy | zz | yz | xz | xy | Mean as particles | Mean between branches | Mean in total | Width ÷ frequency, capped at 100%, mean by heat capacity |
| --- | --- | --- | --- | --- | --- | --- | --- | --- | --- | --- |
| 50 | 76.452 | 61.397 | 65.948 | 6.941 | 5.704 | −4.122 | 67.914 | 0.018 | 67.932 | 0.1% |
| 100 | 17.964 | 14.295 | 15.434 | 1.508 | 1.233 | −0.362 | 15.732 | 0.165 | 15.898 | 0.5% |
| 150 | 9.440 | 7.570 | 8.268 | 0.763 | 0.638 | −0.046 | 8.095 | 0.331 | 8.426 | 0.9% |
| 200 | 6.551 | 5.283 | 5.827 | 0.521 | 0.444 | 0.027 | 5.431 | 0.456 | 5.887 | 1.3% |
| 300 | 4.327 | 3.513 | 3.937 | 0.339 | 0.298 | 0.063 | 3.316 | 0.609 | 3.926 | 2.1% |
| 400 | 3.395 | 2.768 | 3.142 | 0.266 | 0.239 | 0.070 | 2.408 | 0.693 | 3.101 | 2.9% |
| 500 | 2.876 | 2.352 | 2.697 | 0.225 | 0.207 | 0.071 | 1.898 | 0.744 | 2.642 | 3.6% |
| 600 | 2.542 | 2.085 | 2.409 | 0.199 | 0.186 | 0.070 | 1.569 | 0.777 | 2.345 | 4.4% |
| 750 | 2.215 | 1.823 | 2.124 | 0.173 | 0.165 | 0.067 | 1.247 | 0.807 | 2.054 | 5.5% |
| 900 | 1.997 | 1.650 | 1.933 | 0.156 | 0.151 | 0.065 | 1.035 | 0.825 | 1.860 | 6.6% |

At 300 K the principal values are 3.32, 3.92 and 4.54, and the terms between branches give 16% of the mean. From 300 to 600 K the mean goes as T to the power −0.74, where particles with a classical heat capacity would give −1. The value at 50 K hangs on few modes, and is the least sure.

With the heat capacity C, the mean conductivity gives the diffusivity κ/C, which sets how fast a change of temperature spreads, and the effusivity √(κC), which sets how much heat a surface takes up.

| T (K) | κ (W/(m K)) | C (MJ/(m³ K)) | Diffusivity (mm²/s) | Effusivity (W √s/(m² K)) |
| --- | --- | --- | --- | --- |
| 100 | 15.9 | 1.38 | 11.5 | 4680 |
| 300 | 3.93 | 3.04 | 1.29 | 3450 |
| 600 | 2.35 | 3.45 | 0.680 | 2840 |

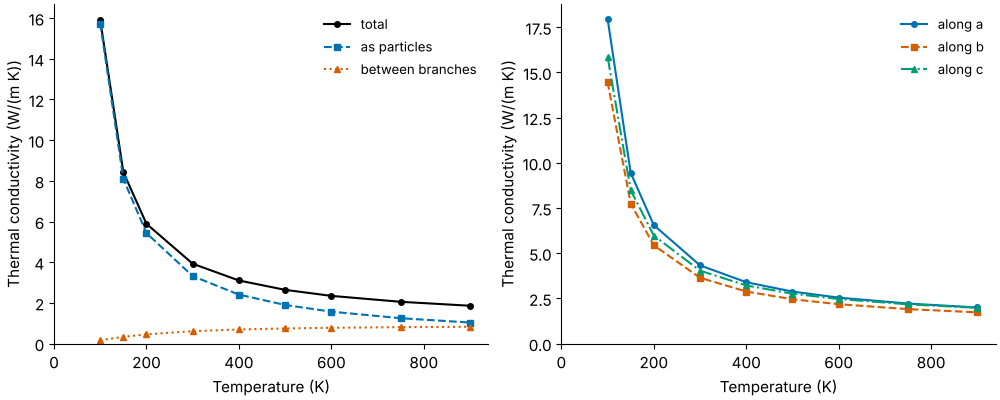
The lattice's thermal conductivity of F2, from the first run (on a mesh, with Lorentzian lines), as the mean over directions with its two parts (left), and in total along the conventional cell's axes (right).

#### Which phonons carry it

| Frequency (THz) | Particle conductivity at 300 K (mW/(m K)) |
| --- | --- |
| 0.00 to 1.02 | 521.5 |
| 1.02 to 2.03 | 1259.7 |
| 2.03 to 3.05 | 710.7 |
| 3.05 to 4.07 | 234.3 |
| 4.07 to 5.09 | 171.8 |
| 5.09 to 6.10 | 148.4 |
| 6.10 to 7.12 | 107.3 |
| 7.12 to 8.14 | 59.5 |
| 8.14 to 9.16 | 30.5 |
| 9.16 to 10.17 | 17.1 |
| 10.17 to 11.19 | 8.1 |
| 11.19 to 12.21 | 9.6 |
| 12.21 to 13.23 | 16.1 |
| 13.23 to 14.24 | 10.8 |
| 14.24 to 15.26 | 8.0 |
| 15.26 to 16.28 | 0.7 |
| 16.28 to 17.30 | 1.1 |
| 17.30 to 18.31 | 0.0 |
| 18.31 to 19.33 | 0.0 |
| 19.33 to 20.35 | 1.2 |

| Mean free path up to (nm) | Share of the particle conductivity |
| --- | --- |
| 0.24 | 0.3% |
| 0.48 | 1.7% |
| 0.96 | 4.7% |
| 1.9 | 12.5% |
| 3.9 | 22.4% |
| 7.7 | 30.8% |
| 15 | 44.3% |
| 31 | 60.4% |
| 62 | 78.4% |
| 124 | 91.4% |

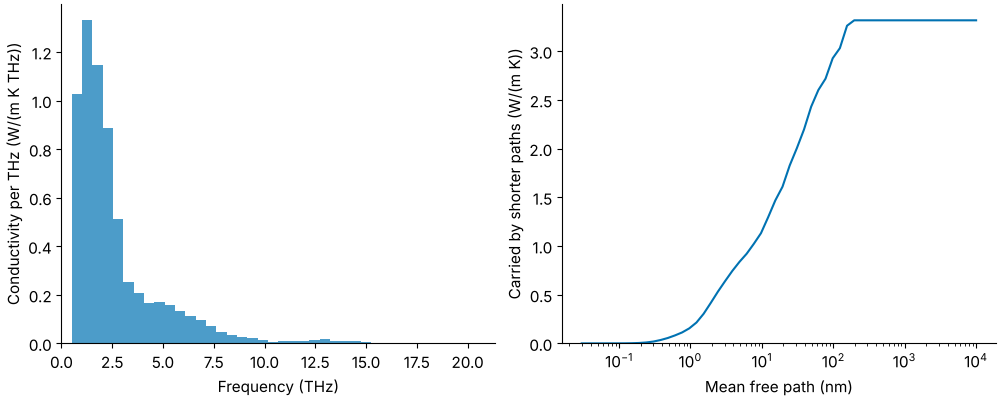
Which phonons of F2 carry the particle part of the conductivity at 300 K, by frequency (left) and accumulated over mean free path (right). Half of it comes from under 2.0 THz, and half from paths shorter than 20 nm.

Walls a distance L apart add a rate of about v/L to each mode. This is the mean conductivity with them, taking the terms between branches as unchanged, beside that of an isotopically pure crystal.

| T (K) | Large crystal | L = 10 nm | L = 30 nm | L = 100 nm | L = 1,000 nm | No isotopes |
| --- | --- | --- | --- | --- | --- | --- |
| 100 | 15.9 | 2.29 | 4.23 | 7.26 | 13.2 | 16.1 |
| 300 | 3.93 | 1.97 | 2.58 | 3.20 | 3.81 | 3.94 |
| 600 | 2.35 | 1.64 | 1.92 | 2.15 | 2.32 | 2.35 |

#### Convergence

At 300 K, as means over directions in W/(m K):

| Run | Wave vectors | Range of the constants (Å) | As particles | Between branches | Total |
| --- | --- | --- | --- | --- | --- |
| Main | 280 | 4.96 | 3.316 | 0.609 | 3.926 |
| Coarser mesh | 90 | 4.96 | 2.979 | 0.615 | 3.593 |
| Coarser mesh and shorter range | 90 | 4.06 | 2.873 | 0.618 | 3.491 |

The runs' differences give an error bar on the mean at 300 K. Where the finer mesh gives more, what a mesh misses is taken to go as its spacing.

| Source | Arithmetic | Change (W/(m K)) |
| --- | --- | --- |
| Mesh, carried on to an endless one | (3.926 − 3.593)/(∛(280/90) − 1) | 0.724 |
| Range of the constants | 3.491 − 3.593 | −0.102 |

The root of the sum of their squares is 0.731 W/(m K).

A finite mesh misses the longest sound waves, and relaxation times treat collisions that keep the crystal momentum as if they resisted the flow. Both tend to make the value too low, and leaving out four-phonon scattering and defects makes it too high.

### The polymorph's values

At 300 K the mean is 3.9 ± 0.7 W/(m K). That bar is the mean's alone, and covers the mesh and the range of the third-order constants, but those constants weren't tested against DFT for F2. It doesn't cover the harmonic supercell's size, four-phonon scattering, the shift of frequencies with temperature or defects, which may matter more.

At 300 K F2 conducts 4.33, 3.64 and 4.03 W/(m K) along its conventional axes a, b and c. Half of its particle part comes from mean free paths under 20 nm, and grains of 30 nm would bring the mean down to 2.58 W/(m K).

The potential has no spins, so magnetic order, its heat capacity and its coupling to the lattice are left out. No separate long-range electric term is added to the phonons, so the splitting of longitudinal from transverse optical modes is missing at Γ and rough near it. The values are for a perfect crystal, and assume that the phase survives at each temperature.



## Powder patterns and thermal motion of polymorph F2

DFT here is VASP in r²SCAN+rVV10.

The phonons here are calculated in the learned interatomic potential that was used for the structure search.

A powder pattern is how a laboratory would recognise the phase. The lines' places follow from the cell by Bragg's law, λ = 2d sin θ, and their strengths from the structure factor F = Σ f·exp(−2π² g·U·g)·exp(2πi g·r), summed over the atoms. Here g is the reciprocal vector of length 1/d, r an atom's place, U its tensor of mean square displacements, and f its scattering strength. For X-rays f starts at the atomic number and falls with sin θ/λ, and for neutrons it's a fixed length, which doesn't grow with the atomic number. Both come from standard tables for neutral, natural atoms. The wavelength is set to λ = 1.5406 Å (copper Kα₁) throughout.

Polymorph F2's values are those of ordering F2-1 (P-1, 25 atoms) alone. It stands for 98% of the weight at 300 K, which is its own and that of any other orderings that weren't calculated and are assigned to it. It is periodic, so disorder among the sites isn't included.

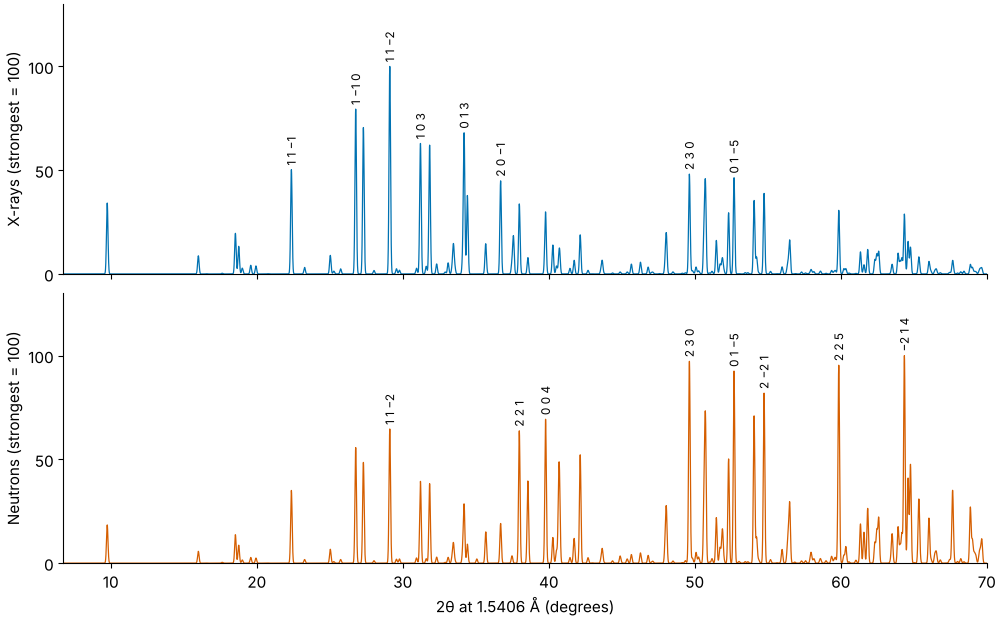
The calculated powder pattern of F2, for X-rays (top) and neutrons (bottom). Lines are given a full width of 0.12°, and some strong peaks are labelled, in the conventional cell of F2, by the reflection that adds the most at their top.

### Polymorph F2

DFT's static cell, in P-1, has a = 5.763, b = 5.853 and c = 9.185 Å, with α = 87.8°, β = 79.3° and γ = 70.2°. The thermal strain comes from the learned potential's phonons in twelve strained cells. To first order it is the elastic compliance times Σ E·γ/V, where E is a mode's energy with its zero-point part, γ its Grüneisen tensor and V the volume. At 300 K that gives 0.35%, 0.53% and 0.36% along a, b and c. The cell then has a = 5.783, b = 5.884 and c = 9.218 Å, with α = 87.9°, β = 79.4° and γ = 70.2°, which is 1.3% larger in volume. The fractional coordinates are left as DFT's.

#### Thermal motion

An atom of mass m has U = Σ E·e·e*/(m·ω²), averaged over the mesh's wave vectors and summed over the branches, where E is a mode's energy with its zero-point part and e the atom's part of its eigenvector. These come from the learned potential's harmonic phonons, on a mesh of 10×10×6. A finite mesh misses a little of the longest waves' motion. At 300 K the distinct sites have the following, in Å², with B = 8π²U for the mean.

| Element and Wyckoff letter | x | y | z | Least U | Middle | Greatest | Mean U | B |
| --- | --- | --- | --- | --- | --- | --- | --- | --- |
| O i | 0.1054 | 0.7542 | 0.9672 | 0.0055 | 0.0066 | 0.0073 | 0.0065 | 0.51 |
| F i | 0.6911 | 0.7920 | 0.5131 | 0.0069 | 0.0086 | 0.0162 | 0.0106 | 0.83 |
| F i | 0.0128 | 0.4800 | 0.2746 | 0.0071 | 0.0077 | 0.0192 | 0.0113 | 0.89 |
| F i | 0.3353 | 0.0089 | 0.7654 | 0.0063 | 0.0089 | 0.0164 | 0.0105 | 0.83 |
| F i | 0.8322 | 0.0326 | 0.7744 | 0.0066 | 0.0086 | 0.0142 | 0.0098 | 0.77 |
| F i | 0.5794 | 0.7524 | 0.9866 | 0.0069 | 0.0075 | 0.0153 | 0.0099 | 0.78 |
| F i | 0.4998 | 0.5290 | 0.2653 | 0.0069 | 0.0083 | 0.0146 | 0.0099 | 0.78 |
| F i | 0.7989 | 0.2532 | 0.4737 | 0.0063 | 0.0085 | 0.0163 | 0.0104 | 0.82 |
| Fe i | 0.5765 | 0.1322 | 0.6270 | 0.0056 | 0.0060 | 0.0076 | 0.0064 | 0.50 |
| Fe i | 0.2587 | 0.5853 | 0.1239 | 0.0055 | 0.0074 | 0.0092 | 0.0074 | 0.58 |
| Fe g | 0.0000 | 0.5000 | 0.5000 | 0.0055 | 0.0065 | 0.0086 | 0.0068 | 0.54 |
| Ni i | 0.8293 | 0.2514 | 0.2500 | 0.0049 | 0.0061 | 0.0068 | 0.0059 | 0.47 |
| Ni i | 0.7608 | 0.9793 | 0.0092 | 0.0050 | 0.0059 | 0.0074 | 0.0061 | 0.48 |

| T (K) | Mean U of O | Mean U of F | Mean U of Fe | Mean U of Ni |
| --- | --- | --- | --- | --- |
| 0 | 0.0027 | 0.0038 | 0.0018 | 0.0016 |
| 100 | 0.0035 | 0.0049 | 0.0028 | 0.0025 |
| 200 | 0.0049 | 0.0074 | 0.0048 | 0.0042 |
| 300 | 0.0065 | 0.0103 | 0.0069 | 0.0060 |
| 400 | 0.0082 | 0.0134 | 0.0090 | 0.0079 |
| 600 | 0.0118 | 0.0197 | 0.0134 | 0.0117 |
| 900 | 0.0174 | 0.0292 | 0.0200 | 0.0175 |

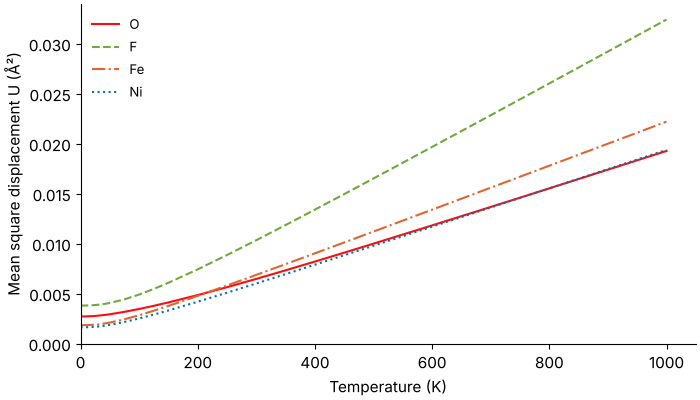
The harmonic mean square displacement along one direction in F2, averaged over directions and over each element's atoms. What remains at 0 K is zero-point motion.

#### The strongest X-ray line, worked through

For 1 1 −2, d = 3.0652 Å, so 2θ = 29.11° and sin θ/λ = 0.1631 per Å. Each element's sum is over its atoms in the calculated cell of 25, and holds their phases and thermal factors.

| Element | f (electrons) | Sum, real part | Imaginary part |
| --- | --- | --- | --- |
| O | 6.25 | 1.758 | 0.000 |
| F | 7.34 | −1.639 | 0.000 |
| Fe | 21.34 | −4.498 | 0.000 |
| Ni | 23.48 | −2.076 | 0.000 |

Adding f times each sum gives |F| = 145.8 electrons. The line's strength is |F|² times the number of equivalent reflections, 2, times the Lorentz and polarisation factor (1 + cos²2θ)/(sin²θ·cos θ) = 28.8. Neutrons have the same form without the factor 1 + cos²2θ.

#### Lines

From 2θ = 3.1° to 70°, 149 distinct reflections reach 1% of the strongest for X-rays or for neutrons. Reflections that overlap are listed apart.

| h k l | d (Å) | 2θ (°) | Equivalents | X-ray F (electrons) | X-ray strength (strongest = 100) | Neutron F (fm) | Neutron strength (strongest = 100) |
| --- | --- | --- | --- | --- | --- | --- | --- |
| 0 0 1 | 9.0563 | 9.76 | 2 | 27.7 | 34.2 | 11.5 | 18.7 |
| 0 1 0 | 5.5352 | 16.00 | 2 | 23.1 | 8.7 | 10.5 | 5.8 |
| 0 1 −1 | 4.7829 | 18.54 | 2 | 40.2 | 19.6 | 18.8 | 13.9 |
| 1 1 0 | 4.7253 | 18.76 | 2 | 33.6 | 13.3 | 15.1 | 8.8 |
| 0 1 1 | 4.6651 | 19.01 | 2 | 15.6 | 2.8 | 6.4 | 1.6 |
| 0 0 2 | 4.5282 | 19.59 | 2 | 19.7 | 4.2 | 8.9 | 2.8 |
| 1 1 1 | 4.4482 | 19.94 | 2 | 19.3 | 3.9 | 8.5 | 2.5 |
| 1 1 −1 | 3.9709 | 22.37 | 2 | 78.3 | 50.3 | 36.0 | 35.6 |
| 1 0 2 | 3.8184 | 23.28 | 2 | 20.4 | 3.1 | 8.3 | 1.8 |
| 0 1 −2 | 3.5539 | 25.04 | 2 | 37.2 | 9.0 | 17.6 | 6.8 |
| 1 1 2 | 3.5207 | 25.28 | 2 | 14.6 | 1.4 | 5.9 | 0.7 |
| 0 1 2 | 3.4577 | 25.74 | 2 | 20.0 | 2.4 | 9.2 | 1.8 |
| 1 −1 0 | 3.3268 | 26.78 | 2 | 118.9 | 79.4 | 54.0 | 56.6 |
| 1 −1 1 | 3.2639 | 27.30 | 2 | 114.4 | 70.6 | 51.4 | 49.4 |
| 1 0 −2 | 3.1811 | 28.03 | 2 | 18.0 | 1.7 | 8.2 | 1.2 |
| 1 1 −2 | 3.0652 | 29.11 | 2 | 145.8 | 100.0 | 63.0 | 65.7 |
| 0 0 3 | 3.0188 | 29.57 | 2 | 23.5 | 2.5 | 10.9 | 1.9 |
| −1 1 1 | 2.9985 | 29.77 | 2 | 20.0 | 1.8 | 11.3 | 2.0 |
| 1 2 0 | 2.8877 | 30.94 | 2 | 25.8 | 2.7 | 13.1 | 2.5 |
| 1 −1 2 | 2.8656 | 31.19 | 2 | 55.4 | 12.5 | 23.9 | 8.3 |
| 1 0 3 | 2.8631 | 31.22 | 2 | 113.2 | 51.9 | 47.5 | 32.7 |
| 2 1 1 | 2.8285 | 31.61 | 2 | 30.6 | 3.7 | 12.4 | 2.2 |
| 1 2 1 | 2.8084 | 31.84 | 2 | 126.4 | 62.0 | 52.7 | 38.9 |
| 0 2 0 | 2.7676 | 32.32 | 2 | 35.8 | 4.8 | 14.7 | 3.0 |
| 2 0 1 | 2.7036 | 33.11 | 2 | 38.6 | 5.3 | 14.8 | 2.8 |
| 0 1 −3 | 2.6820 | 33.38 | 2 | 28.1 | 2.8 | 14.7 | 2.8 |
| 2 0 0 | 2.6752 | 33.47 | 2 | 62.4 | 13.6 | 27.0 | 9.3 |
| 0 2 −1 | 2.6678 | 33.57 | 2 | 29.2 | 2.9 | 9.6 | 1.2 |
| 0 2 1 | 2.6263 | 34.11 | 2 | 48.7 | 7.9 | 22.0 | 5.9 |
| 0 1 3 | 2.6196 | 34.20 | 2 | 141.2 | 66.3 | 47.6 | 27.7 |
| 2 1 2 | 2.6031 | 34.42 | 2 | 107.4 | 37.8 | 27.7 | 9.3 |
| 2 1 −1 | 2.5566 | 35.07 | 2 | 0.4 | 0.0 | 13.2 | 2.0 |
| 1 2 2 | 2.5154 | 35.66 | 2 | 46.1 | 6.5 | 17.0 | 3.3 |
| 2 0 2 | 2.5136 | 35.69 | 2 | 53.2 | 8.6 | 33.0 | 12.3 |
| 2 0 −1 | 2.4468 | 36.70 | 2 | 123.8 | 43.6 | 41.8 | 18.8 |
| 1 0 −3 | 2.4446 | 36.73 | 2 | 23.2 | 1.5 | 8.7 | 0.8 |
| 1 1 −3 | 2.3984 | 37.47 | 2 | 31.5 | 2.7 | 12.9 | 1.7 |
| 1 −1 3 | 2.3969 | 37.49 | 2 | 31.2 | 2.7 | 13.8 | 2.0 |
| 0 2 −2 | 2.3915 | 37.58 | 2 | 80.6 | 17.6 | 0.2 | 0.0 |
| 2 2 1 | 2.3672 | 37.98 | 2 | 112.6 | 33.5 | 80.0 | 64.7 |
| 0 2 2 | 2.3326 | 38.57 | 2 | 55.6 | 7.9 | 63.9 | 40.2 |
| 2 1 3 | 2.2672 | 39.72 | 2 | 39.1 | 3.7 | 7.7 | 0.5 |
| 0 0 4 | 2.2641 | 39.78 | 2 | 108.2 | 27.9 | 86.8 | 70.2 |
| 1 0 4 | 2.2373 | 40.28 | 2 | 77.5 | 13.9 | 37.1 | 12.5 |
| 2 2 2 | 2.2241 | 40.53 | 2 | 40.7 | 3.8 | 25.7 | 5.9 |
| 2 1 −2 | 2.2164 | 40.67 | 2 | 40.5 | 3.7 | 53.8 | 25.9 |
| 2 0 3 | 2.2134 | 40.73 | 2 | 45.4 | 4.7 | 54.7 | 26.7 |
| 2 2 −1 | 2.2129 | 40.74 | 2 | 51.4 | 6.0 | 26.3 | 6.1 |
| 1 −2 0 | 2.1767 | 41.45 | 2 | 35.2 | 2.7 | 17.8 | 2.7 |
| 1 −2 1 | 2.1645 | 41.70 | 2 | 12.1 | 0.3 | 14.4 | 1.8 |
| 2 −1 1 | 2.1622 | 41.74 | 2 | 50.8 | 5.5 | 35.2 | 10.6 |
| 2 −1 0 | 2.1421 | 42.15 | 2 | 94.8 | 18.8 | 79.5 | 53.0 |
| 0 1 −4 | 2.1164 | 42.69 | 2 | 29.2 | 1.7 | 18.1 | 2.7 |
| 0 1 4 | 2.0753 | 43.58 | 2 | 31.2 | 1.9 | 14.4 | 1.6 |
| −1 2 1 | 2.0715 | 43.66 | 2 | 55.6 | 6.0 | 29.0 | 6.6 |
| 1 −2 2 | 2.0402 | 44.36 | 2 | 16.4 | 0.5 | 12.1 | 1.1 |
| 1 2 −3 | 2.0178 | 44.89 | 2 | 23.0 | 1.0 | 21.3 | 3.4 |
| 1 −1 4 | 1.9971 | 45.38 | 2 | 22.7 | 0.9 | 15.8 | 1.8 |
| 2 2 −2 | 1.9855 | 45.66 | 2 | 52.0 | 4.7 | 24.0 | 4.2 |
| 1 0 −4 | 1.9602 | 46.28 | 2 | 57.4 | 5.6 | 26.4 | 5.0 |
| 2 1 4 | 1.9393 | 46.81 | 2 | 44.3 | 3.2 | 23.2 | 3.8 |
| 2 1 −3 | 1.8948 | 47.97 | 2 | 52.2 | 4.3 | 34.6 | 8.0 |
| 2 −1 3 | 1.8933 | 48.01 | 2 | 28.4 | 1.3 | 17.6 | 2.1 |
| −1 2 2 | 1.8918 | 48.05 | 2 | 104.7 | 17.1 | 59.1 | 23.3 |
| 3 1 2 | 1.8754 | 48.50 | 2 | 25.5 | 1.0 | 12.7 | 1.1 |
| 2 3 0 | 1.8357 | 49.62 | 2 | 168.2 | 41.0 | 113.9 | 82.2 |
| 2 3 1 | 1.8343 | 49.66 | 2 | 79.2 | 9.1 | 57.6 | 21.0 |
| −2 1 2 | 1.8283 | 49.84 | 2 | 32.7 | 1.5 | 19.8 | 2.5 |
| 1 0 5 | 1.8198 | 50.08 | 2 | 47.9 | 3.3 | 28.4 | 5.0 |
| 3 0 1 | 1.8140 | 50.26 | 2 | 31.7 | 1.4 | 21.5 | 2.9 |
| 3 2 0 | 1.8012 | 50.64 | 2 | 130.1 | 23.4 | 75.5 | 34.9 |
| 0 3 1 | 1.7981 | 50.73 | 2 | 171.0 | 40.3 | 104.2 | 66.3 |
| 3 0 0 | 1.7835 | 51.18 | 2 | 31.0 | 1.3 | 19.2 | 2.2 |
| 3 0 2 | 1.7738 | 51.48 | 2 | 109.8 | 16.1 | 60.7 | 22.0 |
| 2 3 −1 | 1.7658 | 51.73 | 2 | 58.1 | 4.4 | 34.2 | 6.9 |
| 2 3 2 | 1.7622 | 51.84 | 2 | 44.2 | 2.6 | 26.5 | 4.1 |
| 2 2 4 | 1.7603 | 51.90 | 2 | 68.5 | 6.1 | 49.3 | 14.3 |
| 3 1 3 | 1.7575 | 51.99 | 2 | 33.9 | 1.5 | 15.4 | 1.4 |
| 2 2 −3 | 1.7474 | 52.31 | 2 | 151.5 | 29.5 | 93.7 | 51.0 |
| 0 1 −5 | 1.7359 | 52.69 | 2 | 191.7 | 46.4 | 128.0 | 94.1 |
| 2 −1 4 | 1.6949 | 54.06 | 2 | 171.9 | 35.2 | 114.2 | 71.8 |
| −1 2 3 | 1.6899 | 54.24 | 2 | 80.7 | 7.7 | 46.8 | 12.0 |
| 1 −1 5 | 1.6860 | 54.37 | 2 | 21.5 | 0.5 | 17.1 | 1.6 |
| 3 0 3 | 1.6758 | 54.73 | 2 | 32.8 | 1.2 | 18.2 | 1.8 |
| 2 −2 1 | 1.6754 | 54.74 | 2 | 179.9 | 37.5 | 122.8 | 81.4 |
| 2 3 3 | 1.6413 | 55.98 | 2 | 54.3 | 3.3 | 35.3 | 6.5 |
| 2 −2 2 | 1.6319 | 56.33 | 2 | 46.4 | 2.3 | 30.3 | 4.7 |
| −2 1 3 | 1.6300 | 56.40 | 2 | 62.2 | 4.2 | 45.1 | 10.5 |
| 1 0 −5 | 1.6275 | 56.50 | 2 | 114.8 | 14.2 | 71.5 | 26.2 |
| 2 1 −4 | 1.6268 | 56.53 | 2 | 39.4 | 1.7 | 20.8 | 2.2 |
| 3 1 4 | 1.6064 | 57.31 | 2 | 30.3 | 1.0 | 14.8 | 1.1 |
| −2 2 1 | 1.5993 | 57.59 | 2 | 21.5 | 0.5 | 15.4 | 1.2 |
| 2 0 −4 | 1.5906 | 57.93 | 2 | 34.7 | 1.2 | 25.2 | 3.1 |
| 3 3 1 | 1.5892 | 57.99 | 2 | 35.2 | 1.3 | 24.6 | 3.0 |
| 1 2 5 | 1.5849 | 58.16 | 2 | 26.5 | 0.7 | 18.9 | 1.8 |
| 3 −1 1 | 1.5737 | 58.61 | 2 | 35.2 | 1.2 | 19.7 | 1.9 |
| 3 0 −2 | 1.5646 | 58.99 | 2 | 18.0 | 0.3 | 15.6 | 1.2 |
| 3 3 2 | 1.5557 | 59.36 | 2 | 31.7 | 1.0 | 21.2 | 2.1 |
| 0 3 3 | 1.5550 | 59.39 | 2 | 28.2 | 0.8 | 16.6 | 1.3 |
| 3 −1 0 | 1.5516 | 59.53 | 2 | 30.9 | 0.9 | 16.3 | 1.3 |
| 3 −1 2 | 1.5494 | 59.63 | 2 | 39.6 | 1.5 | 23.4 | 2.6 |
| 3 0 4 | 1.5453 | 59.80 | 2 | 33.9 | 1.1 | 17.6 | 1.5 |
| 2 −2 3 | 1.5447 | 59.82 | 2 | 21.7 | 0.4 | 17.1 | 1.4 |
| 2 2 5 | 1.5438 | 59.86 | 2 | 176.7 | 29.6 | 141.7 | 94.2 |
| −1 3 1 | 1.5428 | 59.91 | 2 | 17.9 | 0.3 | 16.4 | 1.3 |
| 1 −3 2 | 1.5358 | 60.21 | 2 | 51.6 | 2.5 | 28.4 | 3.8 |
| 2 2 −4 | 1.5326 | 60.35 | 2 | 52.1 | 2.5 | 41.7 | 8.1 |
| 3 3 −1 | 1.5169 | 61.04 | 2 | 17.4 | 0.3 | 17.7 | 1.4 |
| 1 3 4 | 1.5100 | 61.35 | 2 | 108.0 | 10.5 | 64.9 | 19.1 |
| 2 −1 5 | 1.5048 | 61.58 | 2 | 54.0 | 2.6 | 38.9 | 6.8 |
| 2 3 −3 | 1.5045 | 61.59 | 2 | 46.3 | 1.9 | 43.4 | 8.5 |
| 2 3 4 | 1.4994 | 61.83 | 2 | 59.2 | 3.1 | 44.3 | 8.8 |
| −2 2 2 | 1.4993 | 61.83 | 2 | 29.6 | 0.8 | 15.3 | 1.1 |
| 1 1 6 | 1.4989 | 61.85 | 2 | 95.9 | 8.1 | 62.5 | 17.4 |
| −3 1 1 | 1.4885 | 62.33 | 2 | 87.6 | 6.6 | 46.5 | 9.6 |
| 3 1 −3 | 1.4856 | 62.46 | 2 | 100.5 | 8.7 | 55.8 | 13.7 |
| 3 −1 3 | 1.4846 | 62.51 | 2 | 32.0 | 0.9 | 26.8 | 3.2 |
| 3 3 3 | 1.4827 | 62.60 | 2 | 110.5 | 10.5 | 69.6 | 21.3 |
| 1 4 0 | 1.4649 | 63.45 | 2 | 25.6 | 0.5 | 23.4 | 2.4 |
| 1 −2 5 | 1.4635 | 63.52 | 2 | 73.1 | 4.4 | 55.1 | 13.1 |
| 1 3 −4 | 1.4552 | 63.92 | 2 | 109.8 | 9.9 | 64.3 | 17.6 |
| 1 −3 3 | 1.4524 | 64.06 | 2 | 84.5 | 5.8 | 43.9 | 8.2 |
| 3 1 5 | 1.4499 | 64.19 | 2 | 91.4 | 6.8 | 56.4 | 13.5 |
| −2 1 4 | 1.4465 | 64.35 | 2 | 186.4 | 28.0 | 154.0 | 100.0 |
| 0 1 6 | 1.4460 | 64.38 | 2 | 30.4 | 0.7 | 18.4 | 1.4 |
| 1 4 −1 | 1.4414 | 64.61 | 2 | 138.3 | 15.3 | 99.1 | 41.2 |
| 4 1 1 | 1.4381 | 64.77 | 2 | 127.1 | 12.8 | 107.3 | 48.2 |
| 4 1 2 | 1.4272 | 65.33 | 2 | 81.4 | 5.2 | 69.2 | 19.8 |
| 4 2 1 | 1.4265 | 65.36 | 2 | 64.4 | 3.2 | 55.1 | 12.5 |
| 3 0 −3 | 1.4255 | 65.42 | 2 | 27.0 | 0.6 | 20.7 | 1.8 |
| 4 1 0 | 1.4136 | 66.04 | 2 | 86.7 | 5.7 | 73.2 | 21.8 |
| 0 3 4 | 1.4111 | 66.17 | 2 | 33.5 | 0.9 | 16.6 | 1.1 |
| 3 0 5 | 1.4060 | 66.44 | 2 | 44.1 | 1.5 | 32.0 | 4.1 |
| 4 2 0 | 1.4041 | 66.54 | 2 | 48.1 | 1.7 | 36.0 | 5.2 |
| 3 2 5 | 1.3991 | 66.81 | 2 | 27.5 | 0.6 | 19.7 | 1.6 |
| 1 0 −6 | 1.3878 | 67.43 | 2 | 26.7 | 0.5 | 17.4 | 1.2 |
| 0 4 0 | 1.3838 | 67.65 | 2 | 79.5 | 4.6 | 86.8 | 29.6 |
| 4 1 3 | 1.3830 | 67.69 | 2 | 55.5 | 2.2 | 43.4 | 7.4 |
| 0 4 −1 | 1.3737 | 68.22 | 2 | 38.3 | 1.0 | 23.9 | 2.2 |
| 4 2 3 | 1.3698 | 68.44 | 2 | 43.3 | 1.3 | 13.3 | 0.7 |
| 2 3 −4 | 1.3622 | 68.87 | 2 | 77.9 | 4.2 | 81.4 | 25.4 |
| −1 3 3 | 1.3615 | 68.91 | 2 | 21.7 | 0.3 | 18.5 | 1.3 |
| 2 2 6 | 1.3598 | 69.01 | 2 | 60.3 | 2.5 | 50.8 | 9.9 |
| 4 1 −1 | 1.3587 | 69.08 | 2 | 24.3 | 0.4 | 22.3 | 1.9 |
| 2 3 5 | 1.3573 | 69.15 | 2 | 36.3 | 0.9 | 32.8 | 4.1 |
| 1 3 5 | 1.3557 | 69.25 | 2 | 38.1 | 1.0 | 29.6 | 3.3 |
| 4 2 −1 | 1.3516 | 69.49 | 2 | 42.8 | 1.3 | 32.9 | 4.1 |
| 1 −3 4 | 1.3503 | 69.57 | 2 | 52.3 | 1.9 | 33.8 | 4.3 |
| 2 4 −2 | 1.3487 | 69.66 | 2 | 61.6 | 2.6 | 53.7 | 10.9 |

### Limits

Texture, absorption, anomalous scattering and diffuse scattering are left out. Each ordering is periodic, so lines that come only from its order would be weaker, broader or absent in a disordered sample. The neutron pattern is the nuclei's alone, with no magnetic lines. No separate long-range electric term is added to the phonons, so the splitting of longitudinal from transverse optical modes is missing at Γ and rough near it. Fluorescence from Fe would raise the background at this wavelength (copper Kα₁).

## Optical properties of Fe5Ni4O2F14 in polymorph F2

Values are for ordering F2-1 (P-1) alone. It stands for 98% of this polymorph's weight at 300 K, which includes any orderings that have no DFT of their own.

#### Set-up

The cell has 25 atoms, and these vectors in Å, which fix the axes x, y and z and all fractional coordinates: a₁ = (5.7624, 0.0322, 0.0167); a₂ = (1.9491, 5.5190, 0.0211); a₃ = (1.6858, -0.2598, 9.0257). The ground state is that of r²SCAN+rVV10 in VASP, at 600 eV on a 5×4×3 mesh, with 262 valence electrons. A Hubbard U − J of 2 eV on the d shell of Fe and 2.5 eV on the d shell of Ni is added, as calculated in VASP for this composition (for Fe chosen within the range tried to match half of HSE06's gap; for Ni chosen within the range tried to match HSE06's moment), and the structure is kept as it was relaxed, without a U and with the relaxation's own spins. The spins are in the lowest collinear order that was found for a cell of 25 atoms, with opposed sublattices.

```
       N       E                     dE             d eps       ncg     rms          rms(c)
DAV:   1     0.102970131866E+05    0.10297E+05   -0.10416E+05 26868   0.516E+03
DAV:   2     0.403947556741E+04   -0.62575E+04   -0.58264E+04 23752   0.201E+03
DAV:   3     0.104753397260E+04   -0.29919E+04   -0.28307E+04 31920   0.132E+03
DAV:   4     0.128185047832E+03   -0.91935E+03   -0.85042E+03 36896   0.960E+02
DAV:   5    -0.161362454298E+03   -0.28955E+03   -0.25089E+03 37804   0.665E+02
DAV:   6    -0.275250966688E+03   -0.11389E+03   -0.10504E+03 37984   0.440E+02    0.462E+01
DAV:   7    -0.206897078338E+03    0.68354E+02   -0.47165E+02 38392   0.355E+02    0.368E+01
DAV:   8    -0.218385997227E+03   -0.11489E+02   -0.18453E+02 38488   0.223E+02    0.312E+01
DAV:   9    -0.217534155413E+03    0.85184E+00   -0.49572E+01 38584   0.138E+02    0.188E+01
DAV:  10    -0.221274526590E+03   -0.37404E+01   -0.22208E+01 38672   0.846E+01    0.131E+01
DAV:  11    -0.222611462065E+03   -0.13369E+01   -0.11250E+01 38592   0.538E+01    0.899E+00
DAV:  12    -0.223346978839E+03   -0.73552E+00   -0.49272E+00 35104   0.493E+01    0.389E+00
DAV:  13    -0.223625002806E+03   -0.27802E+00   -0.21186E+00 38520   0.218E+01    0.251E+00
DAV:  14    -0.223622775831E+03    0.22270E-02   -0.47661E-01 36712   0.147E+01    0.175E+00
DAV:  15    -0.223656947029E+03   -0.34171E-01   -0.20730E-01 38680   0.965E+00    0.105E+00
DAV:  16    -0.223660698689E+03   -0.37517E-02   -0.72974E-02 37696   0.497E+00    0.856E-01
DAV:  17    -0.223648453850E+03    0.12245E-01   -0.33403E-02 38432   0.857E+00    0.363E-01
DAV:  18    -0.223648852944E+03   -0.39909E-03   -0.31420E-02 38688   0.295E+00    0.299E-01
DAV:  19    -0.223649054507E+03   -0.20156E-03   -0.78284E-03 37336   0.175E+00    0.274E-01
DAV:  20    -0.223648553406E+03    0.50110E-03   -0.42472E-03 38664   0.166E+00    0.206E-01
DAV:  21    -0.223648584996E+03   -0.31591E-04   -0.28490E-03 38080   0.195E+00    0.154E-01
DAV:  22    -0.223649034136E+03   -0.44914E-03   -0.29178E-03 38624   0.184E+00    0.112E-01
DAV:  23    -0.223649667403E+03   -0.63327E-03   -0.21905E-03 38272   0.140E+00    0.931E-02
DAV:  24    -0.223650303210E+03   -0.63581E-03   -0.18481E-03 38496   0.941E-01    0.874E-02
DAV:  25    -0.223650847403E+03   -0.54419E-03   -0.12922E-03 37256   0.730E-01    0.798E-02
DAV:  26    -0.223651228654E+03   -0.38125E-03   -0.89672E-04 35336   0.849E-01    0.627E-02
DAV:  27    -0.223651659688E+03   -0.43103E-03   -0.14450E-03 36320   0.753E-01    0.534E-02
DAV:  28    -0.223651895381E+03   -0.23569E-03   -0.94599E-04 32008   0.701E-01    0.426E-02
DAV:  29    -0.223652122282E+03   -0.22690E-03   -0.14302E-03 32368   0.103E+00    0.329E-02
DAV:  30    -0.223652278498E+03   -0.15622E-03   -0.10817E-03 36144   0.459E-01    0.290E-02
DAV:  31    -0.223652336901E+03   -0.58403E-04   -0.44220E-04 29824   0.270E-01    0.329E-02
DAV:  32    -0.223652348540E+03   -0.11639E-04   -0.11539E-04 19888   0.977E-02    0.381E-02
DAV:  33    -0.223652352549E+03   -0.40090E-05   -0.13873E-05 16592   0.792E-02
   1 F= -.22365235E+03 E0= -.22365235E+03  d E =-.151694E-30  mag=     4.0000
```

Its density was then held while many empty bands were found on other meshes. ε₂ is the sum of the squared dipoles of all the vertical transitions at each energy, broadened by Gaussians of 0.1 eV, since tetrahedra need too much memory in so large a cell. This treats electrons and holes as independent, so it has no excitons, no local fields and no transitions that need a phonon. These are the optical run's main settings.

```
ENCUT = 600
NBANDS = 227
ISMEAR = 0
SIGMA = 0.1
ISPIN = 2
LDAU = True
LDAUL = -1 -1 2 2
LDAUU = 0.0 0.0 2.0 2.5
METAGGA = R2SCAN
LUSE_VDW = True
BPARAM = 11.95
CPARAM = 0.0093
ICHARG = 11
LOPTICS = True
OMEGAMAX = 120
NEDOS = 12001
CSHIFT = 1e-06
```

#### Convergence

On the 3×3×2 mesh VASP's real part begins with the static tensor:

```
  frequency dependent      REAL DIELECTRIC FUNCTION (independent particle, no local field effects) density-density
     E(ev)        X           Y           Z
    0.000000    2.613159    2.609462    2.644187
```

On the 4×4×3 mesh VASP's real part begins with the static tensor:

```
  frequency dependent      REAL DIELECTRIC FUNCTION (independent particle, no local field effects) density-density
     E(ev)        X           Y           Z
    0.000000    2.625807    2.624293    2.658513
```

| Mesh | Distinct points | Bands | Complete to (eV) | Least direct gap (eV) | ε₁(0) along x | Along y | Along z | Mean |
| --- | --- | --- | --- | --- | --- | --- | --- | --- |
| 3×3×2 | 10 | 232 | 26.05 | 1.922 | 2.613 | 2.609 | 2.644 | 2.622 |
| 4×4×3 | 26 | 240 | 27.71 | 1.922 | 2.626 | 2.624 | 2.658 | 2.636 |

A run is complete up to its top band's lowest level, measured from the valence top. VASP rounds the number of bands up to suit its processors, so two meshes can have unlike numbers. The finer mesh is the one used from here on. As a check, the static limit was also summed directly from the dipoles at the mesh's points, as ε = 1 + (8π e²/V) Σ w r²/ΔE, where r² is the squared dipole as a mean over x, y and z, with e² = 14.400 eV Å, V = 286.34 Å³ and w each point's weight with its spins. That gives 2.636, against 2.636 from VASP. Up to 24 eV, where both runs are complete, this sum is 2.503 on the coarser mesh and 2.502 on the finer. The table shows how this sum and the oscillator strengths build up with the transitions' energy.

| Up to (eV) | ε₁(0) so far | Electrons' worth of strength |
| --- | --- | --- |
| 2 | 1.000 | 0.00 |
| 3 | 1.008 | 0.01 |
| 4 | 1.018 | 0.04 |
| 5 | 1.110 | 0.44 |
| 6 | 1.242 | 1.26 |
| 7 | 1.334 | 2.06 |
| 8 | 1.437 | 3.27 |
| 9 | 1.574 | 5.33 |
| 10 | 1.702 | 7.74 |
| 12 | 1.898 | 12.61 |
| 14 | 2.035 | 17.42 |
| 16 | 2.166 | 23.52 |
| 18 | 2.281 | 30.37 |
| 20 | 2.377 | 37.56 |
| 22 | 2.452 | 44.37 |
| 24 | 2.502 | 49.85 |
| 26 | 2.538 | 54.50 |
| 28 | 2.566 | 58.75 |
| 30 | 2.588 | 62.59 |
| all | 2.636 | 83.53 |

A complete set of bands would give about the cell's 262 electrons, so 178 are missing, all in transitions above 27.71 eV. One electron's strength at the energy ΔE adds (4π e² ħ²/mV)/ΔE² = 4.82 eV²/ΔE² to the static permittivity. So the permittivity here is too low, by at most 178 × 4.82/27.71² = 1.12, and by less as far as those transitions lie higher.

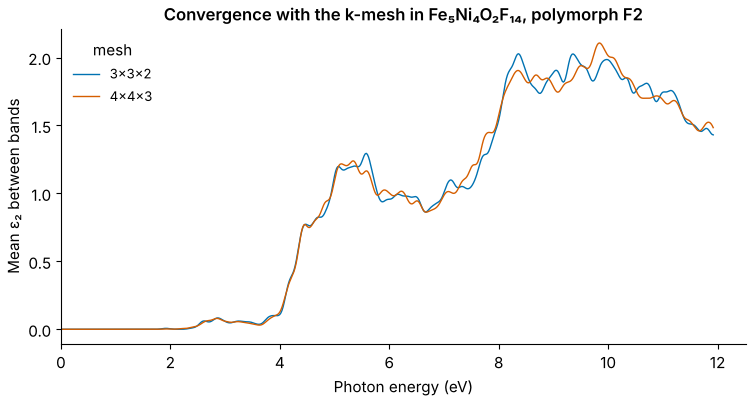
The mean ε₂ of transitions between bands on each k-mesh, as calculated, with no shift and no further smoothing.

#### The gap

The band edges were sought on the finer mesh and in a further run at the held density, at Γ and at the points where the band edges lay without a U. These are VASP's levels in eV round the gap, where the edges and the least direct gap lie.

```
 spin component 2
 k-point    11 :       0.0000    0.0000    0.3333
  band No.  band energies     occupation
    128       4.1255      1.00000
    129       4.3279      1.00000
    130       6.5470      0.00000
    131       6.9059      0.00000
 spin component 1
 k-point     1 :       0.0000    0.0000    0.0000
  band No.  band energies     occupation
    132       2.7244      1.00000
    133       4.0428      1.00000
    134       6.1803      0.00000
    135       6.6470      0.00000
 spin component 2
 k-point     1 :       0.0000    0.0000    0.0000
  band No.  band energies     occupation
    128       4.1151      1.00000
    129       4.3255      1.00000
    130       6.2475      0.00000
    131       6.9080      0.00000
```

So r²SCAN+rVV10+U has the valence top at (0, 0, 0.333), spin 2 and the conduction bottom at Γ, spin 1, and its gap is 6.1803 − 4.3279 = 1.852 eV. The least direct gap is 1.922 eV, at Γ, spin 2.

A semilocal functional tends to make gaps too narrow, so the levels were calculated again in the hybrid HSE06, with no U. A gap needs fewer k-points than a spectrum does. It was run at 500 eV on a 3×3×2 mesh, with the points where the band edges lay without a U added at no weight where the mesh lacks them. r²SCAN+U was run first with the same settings and no rVV10, to give the starting orbitals and a gap to compare with.

```
 spin component 1
 k-point     1 :       0.0000    0.0000    0.0000
  band No.  band energies     occupation
    132       2.7356      1.00000
    133       4.0387      1.00000
    134       6.2555      0.00000
    135       6.6666      0.00000
 k-point     2 :       0.3333    0.0000    0.0000
  band No.  band energies     occupation
    132       2.6823      1.00000
    133       4.0476      1.00000
    134       6.7151      0.00000
    135       6.7878      0.00000
 k-point     3 :       0.0000    0.3333    0.0000
  band No.  band energies     occupation
    132       2.6832      1.00000
    133       4.0471      1.00000
    134       6.6755      0.00000
    135       6.8259      0.00000
 k-point     4 :       0.3333    0.3333    0.0000
  band No.  band energies     occupation
    132       2.7378      1.00000
    133       4.0516      1.00000
    134       6.5879      0.00000
    135       6.6673      0.00000
 k-point     5 :      -0.3333    0.3333    0.0000
  band No.  band energies     occupation
    132       2.7005      1.00000
    133       4.0490      1.00000
    134       6.6651      0.00000
    135       6.7485      0.00000
 k-point     6 :       0.0000    0.0000    0.5000
  band No.  band energies     occupation
    132       2.7423      1.00000
    133       4.0351      1.00000
    134       6.6773      0.00000
    135       6.7288      0.00000
 k-point     7 :       0.3333    0.0000    0.5000
  band No.  band energies     occupation
    132       2.6635      1.00000
    133       4.0426      1.00000
    134       6.7998      0.00000
    135       6.8338      0.00000
 k-point     8 :       0.0000    0.3333    0.5000
  band No.  band energies     occupation
    132       2.6808      1.00000
    133       4.0421      1.00000
    134       6.7737      0.00000
    135       6.8754      0.00000
 k-point     9 :       0.3333    0.3333    0.5000
  band No.  band energies     occupation
    132       2.7422      1.00000
    133       4.0461      1.00000
    134       6.6616      0.00000
    135       6.7117      0.00000
 k-point    10 :      -0.3333    0.3333    0.5000
  band No.  band energies     occupation
    132       2.7126      1.00000
    133       4.0431      1.00000
    134       6.7323      0.00000
    135       6.7892      0.00000
 k-point    11 :      -0.5000    0.0000   -0.5000
  band No.  band energies     occupation
    132       2.6596      1.00000
    133       4.0449      1.00000
    134       6.8120      0.00000
    135       6.8207      0.00000
 spin component 2
 k-point     1 :       0.0000    0.0000    0.0000
  band No.  band energies     occupation
    128       4.1120      1.00000
    129       4.3192      1.00000
    130       6.3247      0.00000
    131       6.9267      0.00000
 k-point     2 :       0.3333    0.0000    0.0000
  band No.  band energies     occupation
    128       4.1159      1.00000
    129       4.3072      1.00000
    130       6.9080      0.00000
    131       6.9610      0.00000
 k-point     3 :       0.0000    0.3333    0.0000
  band No.  band energies     occupation
    128       4.1104      1.00000
    129       4.3053      1.00000
    130       6.9267      0.00000
    131       6.9877      0.00000
 k-point     4 :       0.3333    0.3333    0.0000
  band No.  band energies     occupation
    128       4.1184      1.00000
    129       4.3051      1.00000
    130       6.9512      0.00000
    131       7.0106      0.00000
 k-point     5 :      -0.3333    0.3333    0.0000
  band No.  band energies     occupation
    128       4.1148      1.00000
    129       4.3024      1.00000
    130       6.9557      0.00000
    131       7.0171      0.00000
 k-point     6 :       0.0000    0.0000    0.5000
  band No.  band energies     occupation
    128       4.1256      1.00000
    129       4.3224      1.00000
    130       6.7823      0.00000
    131       6.9280      0.00000
 k-point     7 :       0.3333    0.0000    0.5000
  band No.  band energies     occupation
    128       4.1170      1.00000
    129       4.3046      1.00000
    130       6.9218      0.00000
    131       6.9634      0.00000
 k-point     8 :       0.0000    0.3333    0.5000
  band No.  band energies     occupation
    128       4.1106      1.00000
    129       4.3092      1.00000
    130       6.9321      0.00000
    131       7.0028      0.00000
 k-point     9 :       0.3333    0.3333    0.5000
  band No.  band energies     occupation
    128       4.1163      1.00000
    129       4.3033      1.00000
    130       6.9494      0.00000
    131       7.0122      0.00000
 k-point    10 :      -0.3333    0.3333    0.5000
  band No.  band energies     occupation
    128       4.1093      1.00000
    129       4.3000      1.00000
    130       6.9548      0.00000
    131       7.0187      0.00000
 k-point    11 :      -0.5000    0.0000   -0.5000
  band No.  band energies     occupation
    128       4.1149      1.00000
    129       4.2980      1.00000
    130       6.9585      0.00000
    131       7.0044      0.00000
```

Its gap is 6.2555 − 4.3224 = 1.933 eV, and its least direct gap among these few points 2.006 eV. The hybrid then took these settings and cycles.

```
ENCUT = 500
NBANDS = 152
ISPIN = 2
GGA = PE
LHFCALC = True
HFSCREEN = 0.20787
PRECFOCK = Fast
```

```
       N       E                     dE             d eps       ncg     rms          rms(c)
DAV:   1    -0.199903340684E+03   -0.19990E+03   -0.21070E+00 12084   0.240E+01    0.921E-01
DAV:   2    -0.199934701540E+03   -0.31361E-01   -0.28998E-01 12376   0.107E+01    0.645E-01
DAV:   3    -0.199938098209E+03   -0.33967E-02   -0.64127E-02 12696   0.388E+00    0.502E-01
DAV:   4    -0.199938403757E+03   -0.30555E-03   -0.12991E-02 10360   0.204E+00    0.359E-01
DAV:   5    -0.199938435987E+03   -0.32229E-04   -0.36682E-03  6652   0.107E+00    0.266E-01
DAV:   6    -0.199938393289E+03    0.42698E-04   -0.11771E-03  4916   0.653E-01    0.200E-01
DAV:   7    -0.199938364455E+03    0.28834E-04   -0.70156E-04  4516   0.535E-01
   1 F= -.19993836E+03 E0= -.19993836E+03  d E =-.205118E-19  mag=     4.0000
```

These are its levels at every point that was run.

```
 spin component 1
 k-point     1 :       0.0000    0.0000    0.0000
  band No.  band energies     occupation
    132       1.8849      1.00000
    133       3.0971      1.00000
    134       6.6460      0.00000
    135       6.9378      0.00000
 k-point     2 :       0.3333    0.0000    0.0000
  band No.  band energies     occupation
    132       1.8605      1.00000
    133       3.1062      1.00000
    134       7.0529      0.00000
    135       7.0889      0.00000
 k-point     3 :       0.0000    0.3333    0.0000
  band No.  band energies     occupation
    132       1.8406      1.00000
    133       3.1055      1.00000
    134       7.0057      0.00000
    135       7.1318      0.00000
 k-point     4 :       0.3333    0.3333    0.0000
  band No.  band energies     occupation
    132       1.9156      1.00000
    133       3.1102      1.00000
    134       6.8788      0.00000
    135       6.9503      0.00000
 k-point     5 :      -0.3333    0.3333    0.0000
  band No.  band energies     occupation
    132       1.8781      1.00000
    133       3.1076      1.00000
    134       6.9713      0.00000
    135       7.0341      0.00000
 k-point     6 :       0.0000    0.0000    0.5000
  band No.  band energies     occupation
    132       1.8912      1.00000
    133       3.0918      1.00000
    134       7.0078      0.00000
    135       7.0329      0.00000
 k-point     7 :       0.3333    0.0000    0.5000
  band No.  band energies     occupation
    132       1.8456      1.00000
    133       3.1002      1.00000
    134       7.1308      0.00000
    135       7.1427      0.00000
 k-point     8 :       0.0000    0.3333    0.5000
  band No.  band energies     occupation
    132       1.8380      1.00000
    133       3.0994      1.00000
    134       7.1075      0.00000
    135       7.1974      0.00000
 k-point     9 :       0.3333    0.3333    0.5000
  band No.  band energies     occupation
    132       1.9235      1.00000
    133       3.1035      1.00000
    134       6.9537      0.00000
    135       6.9975      0.00000
 k-point    10 :      -0.3333    0.3333    0.5000
  band No.  band energies     occupation
    132       1.8887      1.00000
    133       3.1003      1.00000
    134       7.0392      0.00000
    135       7.0821      0.00000
 k-point    11 :      -0.5000    0.0000   -0.5000
  band No.  band energies     occupation
    132       1.8478      1.00000
    133       3.1028      1.00000
    134       7.1240      0.00000
    135       7.1332      0.00000
 spin component 2
 k-point     1 :       0.0000    0.0000    0.0000
  band No.  band energies     occupation
    128       3.1626      1.00000
    129       3.3639      1.00000
    130       6.7246      0.00000
    131       7.5463      0.00000
 k-point     2 :       0.3333    0.0000    0.0000
  band No.  band energies     occupation
    128       3.1662      1.00000
    129       3.3511      1.00000
    130       7.4261      0.00000
    131       7.5797      0.00000
 k-point     3 :       0.0000    0.3333    0.0000
  band No.  band energies     occupation
    128       3.1603      1.00000
    129       3.3487      1.00000
    130       7.4975      0.00000
    131       7.5706      0.00000
 k-point     4 :       0.3333    0.3333    0.0000
  band No.  band energies     occupation
    128       3.1709      1.00000
    129       3.3498      1.00000
    130       7.5709      0.00000
    131       7.6427      0.00000
 k-point     5 :      -0.3333    0.3333    0.0000
  band No.  band energies     occupation
    128       3.1654      1.00000
    129       3.3471      1.00000
    130       7.5767      0.00000
    131       7.6462      0.00000
 k-point     6 :       0.0000    0.0000    0.5000
  band No.  band energies     occupation
    128       3.1773      1.00000
    129       3.3673      1.00000
    130       7.2397      0.00000
    131       7.5290      0.00000
 k-point     7 :       0.3333    0.0000    0.5000
  band No.  band energies     occupation
    128       3.1673      1.00000
    129       3.3482      1.00000
    130       7.4484      0.00000
    131       7.5794      0.00000
 k-point     8 :       0.0000    0.3333    0.5000
  band No.  band energies     occupation
    128       3.1602      1.00000
    129       3.3533      1.00000
    130       7.5452      0.00000
    131       7.6111      0.00000
 k-point     9 :       0.3333    0.3333    0.5000
  band No.  band energies     occupation
    128       3.1684      1.00000
    129       3.3476      1.00000
    130       7.5673      0.00000
    131       7.6464      0.00000
 k-point    10 :      -0.3333    0.3333    0.5000
  band No.  band energies     occupation
    128       3.1595      1.00000
    129       3.3444      1.00000
    130       7.5738      0.00000
    131       7.6517      0.00000
 k-point    11 :      -0.5000    0.0000   -0.5000
  band No.  band energies     occupation
    128       3.1649      1.00000
    129       3.3408      1.00000
    130       7.5336      0.00000
    131       7.6025      0.00000
```

The valence top lies at (0, 0, 0.5) in spin 2 and the conduction bottom at Γ in spin 1, so the gap is 6.6460 − 3.3673 = 3.279 eV. Among these points the least direct gap is 3.361 eV, at Γ. At the same settings the hybrid thus changes the gap by +1.346 eV. Those settings, with no rVV10, a lower cutoff and fewer points, take the gap from r²SCAN+rVV10+U's 1.852 to 1.933 eV, which no error bar here covers. Against the gap of the spectrum's own bands, HSE06's lies 3.2787 − 1.8524 = 1.4263 eV higher. Moving all their empty levels up by that puts their least direct gap at 1.922 + 1.426 = 3.35 eV.

HSE06's gap in this composition was used in choosing U, so the two gaps aren't independent.

These are the gaps within each spin, from the levels of those two runs.

| Spin | r²SCAN+U (eV) | HSE06 (eV) | Change |
| --- | --- | --- | --- |
| 1 | 2.204 | 3.536 | +1.332 |
| 2 | 2.002 | 3.357 | +1.355 |

For an error bar both were run again on a 2×2×1 mesh. First r²SCAN+U, then HSE06:

```
 spin component 2
 k-point     1 :       0.0000    0.0000    0.0000
  band No.  band energies     occupation
    128       4.1115      1.00000
    129       4.3210      1.00000
    130       6.3255      0.00000
    131       6.9271      0.00000
 spin component 1
 k-point     1 :       0.0000    0.0000    0.0000
  band No.  band energies     occupation
    132       2.7383      1.00000
    133       4.0356      1.00000
    134       6.2563      0.00000
    135       6.6672      0.00000
```

```
 spin component 2
 k-point     1 :       0.0000    0.0000    0.0000
  band No.  band energies     occupation
    128       3.1638      1.00000
    129       3.3649      1.00000
    130       6.7298      0.00000
    131       7.5493      0.00000
 spin component 1
 k-point     1 :       0.0000    0.0000    0.0000
  band No.  band energies     occupation
    132       1.8848      1.00000
    133       3.0951      1.00000
    134       6.6533      0.00000
    135       6.9427      0.00000
```

Here the gaps are 6.2563 − 4.3210 = 1.935 eV and 6.6533 − 3.3649 = 3.288 eV, so the hybrid's change is +1.353 eV. HSE06's gaps on the two meshes differ by |3.2787 − 3.2884| = 0.0097 eV.

Spin–orbit coupling was left out, since without a U no p, d or f shell of arsenic or a heavier element makes up 5% of either band edge.

#### Which transitions are allowed

A transition's oscillator strength along an axis is f = ΔE |r|² / (ħ²/2m), with r the dipole between its two states, read from VASP's file WAVEDER. It is added up over degenerate levels, for one spin. ħ²/2m is 3.810 eV Å². Here and below, physical constants are CODATA's. V1 is the highest filled band and C1 the lowest empty one. Here a transition counts as allowed if f reaches 0.05 along some axis, as forbidden if it stays under 0.001, and as weak in between. These are the lowest at the points of the further run, among those from at most the 11 highest filled bands to at most the 7 lowest empty ones, with r²SCAN+rVV10+U's own energies.

At Γ:

| ΔE (eV) | Spin | From | To | r² along x, y, z (Å²) | f along x | f along y | f along z | Kind |
| --- | --- | --- | --- | --- | --- | --- | --- | --- |
| 1.922 | 2 | V1 (Fe d 95%) | C1 (F s 27%, Fe d 27%, Fe s 19% and Ni s 15%) | 0.0051, 0.0201, 0.0077 | 0.0026 | 0.0101 | 0.0039 | weak |
| 2.132 | 2 | V2 (Fe d 97%) | C1 (F s 27%, Fe d 27%, Fe s 19% and Ni s 15%) | 0.0000, 0.0004, 0.0001 | 0.0000 | 0.0002 | 0.0001 | forbidden |
| 2.138 | 1 | V1 (Fe d 95%) | C1 (Ni d 29%, F s 26%, Fe s 19% and Ni s 14%) | 0.0000, 0.0000, 0.0000 | 0.0000 | 0.0000 | 0.0000 | forbidden |
| 2.260 | 2 | V3 (Fe d 93%) | C1 (F s 27%, Fe d 27%, Fe s 19% and Ni s 15%) | 0.0000, 0.0000, 0.0000 | 0.0000 | 0.0000 | 0.0000 | forbidden |
| 2.312 | 2 | V4 (Fe d 93%) | C1 (F s 27%, Fe d 27%, Fe s 19% and Ni s 15%) | 0.0000, 0.0000, 0.0000 | 0.0000 | 0.0000 | 0.0000 | forbidden |
| 2.583 | 2 | V1 (Fe d 95%) | C2 (Fe d 95%) | 0.0000, 0.0000, 0.0000 | 0.0000 | 0.0000 | 0.0000 | forbidden |
| 2.604 | 1 | V1 (Fe d 95%) | C2 (Ni d 89%) | 0.0034, 0.0007, 0.0012 | 0.0023 | 0.0005 | 0.0008 | weak |
| 2.654 | 2 | V1 (Fe d 95%) | C3 (Fe d 96%) | 0.0004, 0.0008, 0.0001 | 0.0003 | 0.0006 | 0.0001 | forbidden |
| 2.778 | 2 | V1 (Fe d 95%) | C4 (Fe d 95%) | 0.0000, 0.0000, 0.0000 | 0.0000 | 0.0000 | 0.0000 | forbidden |
| 2.793 | 2 | V2 (Fe d 97%) | C2 (Fe d 95%) | 0.0000, 0.0000, 0.0000 | 0.0000 | 0.0000 | 0.0000 | forbidden |
| 2.797 | 1 | V1 (Fe d 95%) | C3 (Ni d 84%) | 0.0000, 0.0000, 0.0000 | 0.0000 | 0.0000 | 0.0000 | forbidden |
| 2.852 | 1 | V1 (Fe d 95%) | C4 (Ni d 90%) | 0.0000, 0.0000, 0.0000 | 0.0000 | 0.0000 | 0.0000 | forbidden |

At (-0.5, 0, -0.5):

| ΔE (eV) | Spin | From | To | r² along x, y, z (Å²) | f along x | f along y | f along z | Kind |
| --- | --- | --- | --- | --- | --- | --- | --- | --- |
| 2.635 | 2 | V1 (Fe d 95%) | C1 (Fe d 90%) | 0.0000, 0.0115, 0.0032 | 0.0000 | 0.0079 | 0.0022 | weak |
| 2.677 | 2 | V1 (Fe d 95%) | C2 (Fe d 85%) | 0.0005, 0.0114, 0.0055 | 0.0004 | 0.0080 | 0.0039 | weak |
| 2.690 | 2 | V1 (Fe d 95%) | C3 (Fe d 96%) | 0.0000, 0.0000, 0.0000 | 0.0000 | 0.0000 | 0.0000 | forbidden |
| 2.748 | 1 | V1 (Fe d 95%) | C1 (Ni d 86%) | 0.0000, 0.0000, 0.0000 | 0.0000 | 0.0000 | 0.0000 | forbidden |
| 2.752 | 1 | V1 (Fe d 95%) | C2 (Ni d 90%) | 0.0072, 0.0038, 0.0099 | 0.0052 | 0.0027 | 0.0072 | weak |
| 2.821 | 2 | V2 (Fe d 97%) | C1 (Fe d 90%) | 0.0000, 0.0000, 0.0000 | 0.0000 | 0.0000 | 0.0000 | forbidden |
| 2.843 | 1 | V1 (Fe d 95%) | C3 (Ni d 90%) | 0.0037, 0.0024, 0.0020 | 0.0028 | 0.0018 | 0.0015 | weak |
| 2.845 | 2 | V1 (Fe d 95%) | C4 (Fe d 94%) | 0.0000, 0.0000, 0.0000 | 0.0000 | 0.0000 | 0.0000 | forbidden |
| 2.853 | 1 | V1 (Fe d 95%) | C4 (Ni d 79% and Fe d 12%) | 0.0000, 0.0000, 0.0000 | 0.0000 | 0.0000 | 0.0000 | forbidden |
| 2.864 | 2 | V2 (Fe d 97%) | C2 (Fe d 85%) | 0.0000, 0.0000, 0.0000 | 0.0000 | 0.0000 | 0.0000 | forbidden |
| 2.867 | 2 | V1 (Fe d 95%) | C5 (Fe d 96%) | 0.0016, 0.0000, 0.0001 | 0.0012 | 0.0000 | 0.0001 | weak |
| 2.876 | 2 | V2 (Fe d 97%) | C3 (Fe d 96%) | 0.0005, 0.0000, 0.0002 | 0.0004 | 0.0000 | 0.0001 | forbidden |

The lowest transition, at Γ, goes from Fe d 95% to F s 27%, Fe d 27%, Fe s 19% and Ni s 15%. It is weak, with f = 0.010 along y. None of the transitions listed is allowed.

#### The spectrum

These are rows of VASP's imaginary part, every 0.1 eV and then every 0.5, on the 4×4×3 mesh, from just under the gap, before any shift.

```
  frequency dependent IMAGINARY DIELECTRIC FUNCTION (independent particle, no local field effects) density-density
     E(ev)      X         Y         Z
    1.700000    0.000009    0.000034    0.000013
    1.800000    0.000268    0.001062    0.000405
    1.900000    0.001128    0.004468    0.001703
    2.000000    0.000669    0.002634    0.001004
    2.100000    0.000765    0.002175    0.000911
    2.200000    0.002874    0.008060    0.003479
    2.300000    0.002570    0.012631    0.006007
    2.400000    0.006226    0.023325    0.016197
    2.500000    0.018237    0.025153    0.032600
    2.600000    0.039825    0.044660    0.068256
    2.700000    0.051586    0.056209    0.085609
    2.800000    0.075625    0.062164    0.087024
    2.900000    0.081764    0.054474    0.089381
    3.000000    0.048148    0.038355    0.090974
    3.100000    0.037784    0.040652    0.075446
    3.200000    0.052456    0.056606    0.057631
    3.300000    0.057087    0.054930    0.049147
    3.400000    0.045851    0.048044    0.047640
    3.500000    0.035841    0.036686    0.047068
    3.600000    0.031858    0.023477    0.038975
    3.700000    0.037731    0.040493    0.040884
    3.800000    0.070671    0.065169    0.084082
    3.900000    0.079320    0.087940    0.125869
    4.000000    0.082375    0.151112    0.146881
    4.100000    0.203950    0.296401    0.234508
    4.200000    0.388465    0.404282    0.321348
    4.300000    0.480571    0.456232    0.525040
    4.400000    0.751116    0.651469    0.764708
    4.500000    0.757234    0.817032    0.717079
    4.600000    0.678556    0.980472    0.657846
    4.700000    0.780182    1.016337    0.673014
    4.800000    0.815922    1.076506    0.853126
    4.900000    0.798657    1.092689    0.968298
    5.000000    0.986029    1.254904    1.048124
    5.100000    1.105263    1.274258    1.273893
    5.200000    1.100041    1.091120    1.422047
    5.300000    1.183187    1.038296    1.467542
    5.400000    1.220676    1.017600    1.370881
    5.500000    1.232972    1.030598    1.154719
    5.600000    1.205207    1.120511    1.158168
    5.700000    1.061044    1.017960    1.110983
    5.800000    0.962304    0.902659    1.089905
    5.900000    1.013548    1.014297    1.038262
    6.000000    1.058843    1.027821    0.926330
    6.100000    1.046174    0.980067    0.924902
    6.200000    1.048412    0.986159    1.008598
    6.300000    0.924243    0.928750    1.104198
    6.400000    0.821025    0.836871    1.104950
    6.500000    0.791318    0.868182    1.169309
    6.600000    0.762243    0.841041    1.080282
    6.700000    0.829440    0.803985    0.957691
    6.800000    0.921033    0.831215    0.904385
    6.900000    0.955370    0.891944    0.897412
    7.000000    0.994931    0.910427    1.038194
    7.100000    1.080447    0.894368    1.059607
    7.200000    1.070999    0.994784    0.935995
    7.300000    1.120462    1.133160    0.952118
    7.400000    1.101346    1.139207    1.094360
    7.500000    1.063976    1.187600    1.335869
    7.600000    1.031084    1.254723    1.389711
    7.700000    1.220427    1.384749    1.499340
    7.800000    1.409529    1.306078    1.595091
    7.900000    1.418642    1.267489    1.649737
    8.000000    1.514387    1.451733    1.760044
    8.100000    1.670745    1.720624    1.805743
    8.200000    1.752391    1.788455    1.921248
    8.300000    1.820966    1.826076    2.012891
    8.400000    1.789636    1.901316    1.979594
    8.500000    1.780994    1.777440    1.920251
    8.600000    1.875064    1.677359    1.951914
    8.700000    1.874624    1.767992    1.965174
    8.800000    1.823176    1.837117    1.849490
    8.900000    1.882126    1.862923    1.795168
    9.000000    1.813913    1.730741    1.801303
    9.100000    1.740546    1.670429    1.842593
    9.200000    1.840164    1.710378    1.865798
    9.300000    1.900175    1.708949    1.858611
    9.400000    1.980706    1.734572    1.946613
    9.500000    2.027019    1.839233    1.953332
    9.600000    2.051475    1.847140    1.864570
    9.700000    2.085026    1.928844    1.883815
    9.800000    2.162111    2.106616    1.989935
    9.900000    2.139864    2.185187    1.926446
   10.000000    2.099218    2.081848    1.873463
   10.100000    2.073310    2.007034    1.906138
   10.200000    1.982453    1.948603    1.837250
   10.300000    1.883270    1.845360    1.831311
   10.400000    1.883547    1.775291    1.873521
   10.500000    1.895652    1.696790    1.712161
   10.600000    1.791279    1.665920    1.659940
   10.700000    1.702681    1.654430    1.733489
   10.800000    1.691355    1.740758    1.690184
   10.900000    1.718865    1.793666    1.625308
   11.000000    1.746692    1.684333    1.621787
   11.100000    1.680381    1.634501    1.674826
   11.200000    1.686737    1.672463    1.697047
   11.300000    1.678171    1.610646    1.622902
   11.400000    1.621415    1.497924    1.545350
   11.500000    1.550372    1.481598    1.551178
   11.600000    1.490704    1.449562    1.511620
   11.700000    1.446400    1.415487    1.541524
   11.800000    1.460963    1.502558    1.570268
   11.900000    1.489594    1.519014    1.489516
   12.000000    1.424795    1.400292    1.402732
   12.500000    1.392377    1.294752    1.424580
   13.000000    1.352163    1.372913    1.395107
   13.500000    1.397475    1.439340    1.348855
   14.000000    1.469157    1.542362    1.482995
   14.500000    1.539217    1.548582    1.562040
   15.000000    1.537155    1.560180    1.564088
   15.500000    1.540805    1.458928    1.579679
   16.000000    1.611304    1.517219    1.479886
   16.500000    1.615168    1.582982    1.571959
   17.000000    1.514484    1.431387    1.523718
   17.500000    1.417216    1.520107    1.427021
   18.000000    1.515338    1.471866    1.396110
   18.500000    1.455080    1.486583    1.428653
   19.000000    1.451148    1.400638    1.361161
   19.500000    1.311281    1.396651    1.356354
   20.000000    1.405570    1.596906    1.337864
   20.500000    1.317364    1.356041    1.263897
   21.000000    1.185909    1.219713    1.230004
   21.500000    1.129899    1.164322    1.172715
   22.000000    1.050811    1.043990    1.086474
   22.500000    1.004147    0.900113    1.015735
   23.000000    0.868905    0.809676    0.931986
   23.500000    0.849547    0.821239    0.909853
```

Every transition under 30 eV was moved up by the 1.426 eV that brings the gap to HSE06's, with its dipole kept, and ε₁ was found again. That takes the mean static permittivity from 2.64 to 2.44, with principal values from 2.41 to 2.47.

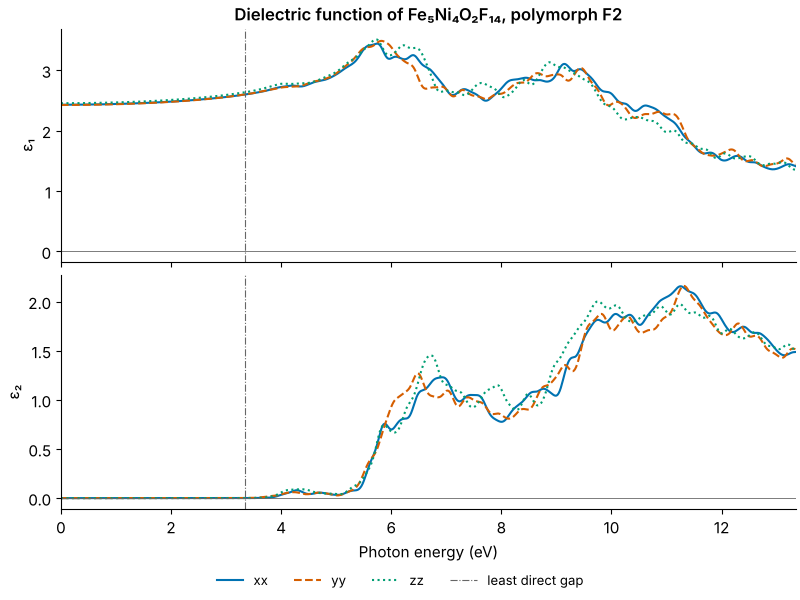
The real (top) and imaginary (bottom) diagonal parts of the dielectric tensor from independent transitions in r²SCAN+rVV10+U, moved up by 1.43 eV to HSE06's gap, smoothed by 0.05 eV.

The table gives the tensor that results, in the axes above, each value as a mean over 0.02 eV. The complex index is n + ik = √ε, the absorption coefficient is α = 4πk/λ, and the reflectance face on is |(√ε − 1)/(√ε + 1)|². In the table n, k and α are those of the mean of the tensor's diagonal, and R is the mean over its three principal polarisations.

| Energy (eV) | ε₁ xx | ε₁ yy | ε₁ zz | ε₁ xy | ε₁ xz | ε₁ yz | ε₂ xx | ε₂ yy | ε₂ zz | ε₂ xy | ε₂ xz | ε₂ yz | n | k | α (1/µm) | R (%) |
| --- | --- | --- | --- | --- | --- | --- | --- | --- | --- | --- | --- | --- | --- | --- | --- | --- |
| 0.0 | 2.43 | 2.43 | 2.45 | -0.01 | 0.02 | -0.02 | 0.00 | 0.00 | 0.00 | 0.00 | 0.00 | 0.00 | 1.561 | 0.000 | 0.00 | 4.8 |
| 0.5 | 2.43 | 2.43 | 2.46 | -0.01 | 0.02 | -0.02 | 0.00 | 0.00 | 0.00 | 0.00 | 0.00 | 0.00 | 1.562 | 0.000 | 0.00 | 4.8 |
| 1.0 | 2.44 | 2.44 | 2.47 | -0.01 | 0.02 | -0.02 | 0.00 | 0.00 | 0.00 | 0.00 | 0.00 | 0.00 | 1.565 | 0.000 | 0.00 | 4.9 |
| 1.5 | 2.46 | 2.45 | 2.48 | -0.01 | 0.02 | -0.02 | 0.00 | 0.00 | 0.00 | 0.00 | 0.00 | 0.00 | 1.570 | 0.000 | 0.00 | 4.9 |
| 2.0 | 2.48 | 2.48 | 2.51 | -0.01 | 0.02 | -0.02 | 0.00 | 0.00 | 0.00 | 0.00 | 0.00 | 0.00 | 1.578 | 0.000 | 0.00 | 5.0 |
| 2.4 | 2.51 | 2.50 | 2.54 | -0.02 | 0.02 | -0.02 | 0.00 | 0.00 | 0.00 | 0.00 | 0.00 | 0.00 | 1.586 | 0.000 | 0.00 | 5.1 |
| 2.5 | 2.51 | 2.51 | 2.54 | -0.02 | 0.02 | -0.02 | 0.00 | 0.00 | 0.00 | 0.00 | 0.00 | 0.00 | 1.588 | 0.000 | 0.00 | 5.2 |
| 2.6 | 2.52 | 2.52 | 2.55 | -0.02 | 0.02 | -0.02 | 0.00 | 0.00 | 0.00 | 0.00 | 0.00 | 0.00 | 1.591 | 0.000 | 0.00 | 5.2 |
| 2.7 | 2.53 | 2.53 | 2.56 | -0.02 | 0.02 | -0.02 | 0.00 | 0.00 | 0.00 | 0.00 | 0.00 | 0.00 | 1.593 | 0.000 | 0.00 | 5.2 |
| 2.8 | 2.54 | 2.54 | 2.57 | -0.02 | 0.02 | -0.02 | 0.00 | 0.00 | 0.00 | 0.00 | 0.00 | 0.00 | 1.596 | 0.000 | 0.00 | 5.3 |
| 2.9 | 2.55 | 2.55 | 2.58 | -0.02 | 0.03 | -0.02 | 0.00 | 0.00 | 0.00 | 0.00 | 0.00 | 0.00 | 1.599 | 0.000 | 0.00 | 5.3 |
| 3.0 | 2.56 | 2.56 | 2.59 | -0.02 | 0.03 | -0.02 | 0.00 | 0.00 | 0.00 | 0.00 | 0.00 | 0.00 | 1.603 | 0.000 | 0.00 | 5.4 |
| 3.1 | 2.57 | 2.57 | 2.60 | -0.02 | 0.03 | -0.02 | 0.00 | 0.00 | 0.00 | 0.00 | 0.00 | 0.00 | 1.606 | 0.000 | 0.00 | 5.4 |
| 3.2 | 2.58 | 2.58 | 2.62 | -0.02 | 0.03 | -0.02 | 0.00 | 0.00 | 0.00 | 0.00 | 0.00 | 0.00 | 1.610 | 0.000 | 0.00 | 5.5 |
| 3.3 | 2.59 | 2.59 | 2.63 | -0.02 | 0.03 | -0.02 | 0.00 | 0.00 | 0.00 | 0.00 | 0.00 | 0.00 | 1.614 | 0.000 | 0.00 | 5.5 |
| 3.4 | 2.61 | 2.61 | 2.64 | -0.02 | 0.03 | -0.02 | 0.00 | 0.00 | 0.00 | 0.00 | 0.00 | 0.00 | 1.618 | 0.001 | 0.02 | 5.6 |
| 3.5 | 2.62 | 2.62 | 2.66 | -0.02 | 0.03 | -0.01 | 0.00 | 0.00 | 0.00 | 0.00 | 0.00 | 0.00 | 1.623 | 0.000 | 0.01 | 5.6 |
| 3.6 | 2.64 | 2.64 | 2.68 | -0.02 | 0.03 | -0.01 | 0.00 | 0.01 | 0.00 | 0.00 | 0.00 | 0.00 | 1.629 | 0.001 | 0.04 | 5.7 |
| 3.7 | 2.65 | 2.66 | 2.70 | -0.02 | 0.03 | -0.01 | 0.00 | 0.01 | 0.00 | 0.00 | 0.00 | 0.01 | 1.635 | 0.002 | 0.07 | 5.8 |
| 3.8 | 2.68 | 2.68 | 2.73 | -0.01 | 0.04 | -0.01 | 0.00 | 0.02 | 0.01 | -0.01 | 0.00 | 0.01 | 1.642 | 0.004 | 0.15 | 5.9 |
| 3.9 | 2.70 | 2.69 | 2.76 | -0.01 | 0.05 | -0.01 | 0.01 | 0.02 | 0.03 | 0.00 | 0.00 | 0.02 | 1.649 | 0.007 | 0.26 | 6.0 |
| 4.0 | 2.73 | 2.72 | 2.78 | -0.01 | 0.05 | 0.00 | 0.03 | 0.04 | 0.06 | 0.01 | 0.00 | 0.03 | 1.656 | 0.013 | 0.53 | 6.1 |
| 4.1 | 2.73 | 2.72 | 2.77 | -0.01 | 0.06 | -0.01 | 0.05 | 0.05 | 0.08 | 0.01 | 0.02 | 0.05 | 1.656 | 0.019 | 0.78 | 6.1 |
| 4.2 | 2.75 | 2.73 | 2.77 | -0.01 | 0.06 | -0.03 | 0.07 | 0.06 | 0.09 | 0.03 | 0.04 | 0.06 | 1.659 | 0.021 | 0.91 | 6.1 |
| 4.3 | 2.73 | 2.73 | 2.78 | -0.04 | 0.02 | -0.05 | 0.09 | 0.06 | 0.09 | 0.04 | 0.05 | 0.05 | 1.658 | 0.024 | 1.04 | 6.1 |
| 4.4 | 2.73 | 2.75 | 2.79 | -0.06 | 0.01 | -0.07 | 0.06 | 0.04 | 0.09 | 0.02 | 0.03 | 0.04 | 1.660 | 0.019 | 0.84 | 6.2 |
| 4.5 | 2.77 | 2.79 | 2.79 | -0.06 | 0.01 | -0.07 | 0.04 | 0.04 | 0.08 | 0.01 | 0.02 | 0.03 | 1.668 | 0.016 | 0.72 | 6.3 |
| 4.6 | 2.81 | 2.82 | 2.81 | -0.06 | 0.01 | -0.06 | 0.05 | 0.05 | 0.06 | -0.01 | 0.02 | 0.02 | 1.677 | 0.016 | 0.75 | 6.4 |
| 4.7 | 2.82 | 2.83 | 2.85 | -0.04 | 0.01 | -0.07 | 0.06 | 0.06 | 0.05 | -0.02 | 0.00 | 0.02 | 1.683 | 0.016 | 0.78 | 6.5 |
| 4.8 | 2.84 | 2.86 | 2.88 | -0.03 | 0.02 | -0.07 | 0.05 | 0.05 | 0.05 | -0.01 | 0.00 | 0.02 | 1.692 | 0.014 | 0.70 | 6.6 |
| 4.9 | 2.88 | 2.89 | 2.92 | -0.03 | 0.03 | -0.07 | 0.04 | 0.04 | 0.05 | 0.00 | 0.00 | 0.01 | 1.702 | 0.012 | 0.61 | 6.8 |
| 5.0 | 2.93 | 2.94 | 2.97 | -0.03 | 0.03 | -0.06 | 0.03 | 0.02 | 0.04 | 0.00 | 0.01 | 0.01 | 1.717 | 0.010 | 0.49 | 7.0 |
| 5.1 | 2.99 | 3.02 | 3.04 | -0.04 | 0.03 | -0.06 | 0.03 | 0.03 | 0.04 | 0.01 | 0.01 | 0.01 | 1.737 | 0.010 | 0.51 | 7.3 |
| 5.2 | 3.06 | 3.09 | 3.12 | -0.05 | 0.03 | -0.06 | 0.06 | 0.06 | 0.07 | 0.01 | 0.01 | 0.02 | 1.757 | 0.018 | 0.97 | 7.5 |
| 5.3 | 3.11 | 3.16 | 3.18 | -0.06 | 0.03 | -0.06 | 0.08 | 0.08 | 0.12 | 0.01 | 0.00 | 0.02 | 1.775 | 0.026 | 1.40 | 7.8 |
| 5.4 | 3.20 | 3.27 | 3.24 | -0.06 | 0.03 | -0.04 | 0.08 | 0.13 | 0.14 | 0.01 | 0.00 | 0.04 | 1.800 | 0.032 | 1.73 | 8.2 |
| 5.5 | 3.36 | 3.38 | 3.35 | -0.07 | 0.03 | -0.06 | 0.16 | 0.25 | 0.21 | -0.01 | -0.01 | 0.10 | 1.834 | 0.056 | 3.15 | 8.7 |
| 5.6 | 3.42 | 3.38 | 3.42 | -0.04 | 0.06 | -0.14 | 0.35 | 0.38 | 0.30 | 0.01 | -0.02 | 0.11 | 1.848 | 0.093 | 5.26 | 9.0 |
| 5.7 | 3.43 | 3.41 | 3.53 | -0.09 | 0.08 | -0.17 | 0.45 | 0.44 | 0.45 | 0.05 | 0.01 | 0.11 | 1.863 | 0.119 | 6.90 | 9.3 |
| 5.8 | 3.45 | 3.50 | 3.46 | -0.15 | 0.06 | -0.30 | 0.68 | 0.59 | 0.73 | 0.03 | 0.03 | 0.14 | 1.872 | 0.178 | 10.47 | 9.6 |
| 5.9 | 3.20 | 3.46 | 3.25 | -0.19 | 0.07 | -0.44 | 0.78 | 0.77 | 0.75 | -0.06 | -0.01 | -0.03 | 1.830 | 0.210 | 12.54 | 9.1 |
| 6.0 | 3.20 | 3.40 | 3.24 | -0.13 | 0.14 | -0.37 | 0.67 | 0.94 | 0.67 | -0.13 | 0.04 | -0.23 | 1.823 | 0.208 | 12.68 | 9.0 |
| 6.1 | 3.23 | 3.24 | 3.32 | -0.07 | 0.10 | -0.26 | 0.76 | 1.02 | 0.66 | -0.09 | 0.12 | -0.30 | 1.821 | 0.223 | 13.80 | 9.1 |
| 6.2 | 3.18 | 3.18 | 3.44 | -0.09 | 0.03 | -0.13 | 0.81 | 1.06 | 0.79 | -0.08 | 0.13 | -0.35 | 1.824 | 0.243 | 15.28 | 9.2 |
| 6.3 | 3.18 | 3.11 | 3.37 | -0.10 | -0.02 | 0.01 | 0.80 | 1.09 | 0.96 | -0.06 | 0.07 | -0.27 | 1.814 | 0.261 | 16.68 | 9.2 |
| 6.4 | 3.28 | 3.09 | 3.36 | -0.16 | 0.01 | 0.01 | 0.92 | 1.20 | 1.01 | -0.14 | 0.04 | -0.18 | 1.824 | 0.287 | 18.60 | 9.5 |
| 6.5 | 3.16 | 2.84 | 3.37 | -0.06 | 0.05 | -0.01 | 1.09 | 1.30 | 1.20 | -0.19 | 0.04 | -0.13 | 1.799 | 0.333 | 21.97 | 9.4 |
| 6.6 | 3.06 | 2.68 | 3.20 | -0.03 | 0.05 | -0.05 | 1.10 | 1.13 | 1.40 | -0.15 | 0.09 | -0.11 | 1.759 | 0.344 | 23.00 | 9.0 |
| 6.7 | 3.03 | 2.71 | 2.98 | -0.02 | 0.01 | -0.09 | 1.16 | 1.04 | 1.46 | -0.13 | 0.09 | -0.13 | 1.740 | 0.350 | 23.75 | 8.8 |
| 6.8 | 2.91 | 2.71 | 2.72 | -0.01 | -0.01 | -0.08 | 1.22 | 1.03 | 1.43 | -0.11 | 0.05 | -0.18 | 1.706 | 0.360 | 24.83 | 8.5 |
| 6.9 | 2.81 | 2.73 | 2.62 | -0.07 | 0.05 | -0.07 | 1.23 | 1.02 | 1.20 | -0.09 | 0.01 | -0.16 | 1.685 | 0.341 | 23.82 | 8.0 |
| 7.0 | 2.68 | 2.70 | 2.68 | -0.11 | 0.10 | -0.10 | 1.23 | 1.11 | 1.15 | -0.16 | 0.11 | -0.21 | 1.676 | 0.348 | 24.66 | 7.9 |
| 7.1 | 2.57 | 2.55 | 2.63 | -0.07 | 0.04 | -0.03 | 1.09 | 1.06 | 1.12 | -0.22 | 0.14 | -0.25 | 1.641 | 0.333 | 23.94 | 7.4 |
| 7.2 | 2.62 | 2.60 | 2.65 | -0.03 | 0.06 | -0.01 | 0.98 | 0.90 | 1.08 | -0.25 | 0.17 | -0.23 | 1.647 | 0.300 | 21.90 | 7.3 |
| 7.3 | 2.70 | 2.70 | 2.58 | 0.02 | -0.04 | 0.01 | 1.00 | 0.99 | 1.07 | -0.30 | 0.25 | -0.25 | 1.660 | 0.307 | 22.69 | 7.6 |
| 7.4 | 2.67 | 2.61 | 2.60 | 0.13 | -0.15 | 0.05 | 1.06 | 1.04 | 0.94 | -0.30 | 0.21 | -0.22 | 1.650 | 0.307 | 23.02 | 7.5 |
| 7.5 | 2.62 | 2.57 | 2.71 | 0.22 | -0.22 | 0.02 | 1.04 | 0.99 | 0.91 | -0.20 | 0.11 | -0.19 | 1.651 | 0.298 | 22.64 | 7.4 |
| 7.6 | 2.57 | 2.57 | 2.79 | 0.18 | -0.17 | -0.02 | 1.05 | 0.98 | 0.99 | -0.11 | 0.00 | -0.24 | 1.654 | 0.304 | 23.45 | 7.4 |
| 7.7 | 2.48 | 2.51 | 2.78 | 0.17 | -0.13 | 0.05 | 0.97 | 0.95 | 1.08 | -0.10 | 0.02 | -0.32 | 1.638 | 0.305 | 23.83 | 7.2 |
| 7.8 | 2.53 | 2.54 | 2.72 | 0.15 | -0.13 | 0.13 | 0.83 | 0.85 | 1.11 | -0.08 | -0.02 | -0.28 | 1.637 | 0.284 | 22.48 | 7.0 |
| 7.9 | 2.61 | 2.61 | 2.70 | 0.15 | -0.07 | 0.13 | 0.80 | 0.86 | 1.15 | -0.09 | 0.00 | -0.30 | 1.649 | 0.285 | 22.79 | 7.2 |
| 8.0 | 2.69 | 2.60 | 2.55 | 0.18 | -0.14 | 0.26 | 0.77 | 0.85 | 1.12 | -0.06 | 0.03 | -0.30 | 1.641 | 0.279 | 22.59 | 7.1 |
| 8.1 | 2.81 | 2.66 | 2.57 | 0.14 | -0.17 | 0.31 | 0.81 | 0.81 | 0.97 | 0.01 | -0.08 | -0.17 | 1.657 | 0.260 | 21.36 | 7.1 |
| 8.2 | 2.85 | 2.74 | 2.63 | 0.06 | -0.07 | 0.28 | 0.90 | 0.81 | 0.92 | -0.03 | -0.11 | -0.09 | 1.676 | 0.262 | 21.75 | 7.3 |
| 8.3 | 2.85 | 2.80 | 2.75 | 0.08 | -0.04 | 0.23 | 0.94 | 0.88 | 0.88 | -0.11 | -0.07 | -0.07 | 1.694 | 0.266 | 22.38 | 7.6 |
| 8.4 | 2.87 | 2.79 | 2.87 | 0.19 | -0.04 | 0.24 | 0.99 | 0.92 | 1.00 | -0.14 | -0.07 | -0.06 | 1.710 | 0.283 | 24.07 | 7.9 |
| 8.5 | 2.88 | 2.84 | 2.77 | 0.26 | -0.03 | 0.22 | 1.06 | 0.89 | 1.09 | -0.03 | -0.05 | -0.02 | 1.707 | 0.297 | 25.57 | 8.0 |
| 8.6 | 2.82 | 2.95 | 2.77 | 0.21 | -0.06 | 0.16 | 1.08 | 0.96 | 0.96 | 0.04 | -0.03 | -0.03 | 1.712 | 0.292 | 25.47 | 8.0 |
| 8.7 | 2.85 | 2.95 | 2.94 | 0.21 | -0.07 | 0.19 | 1.10 | 1.10 | 0.93 | 0.09 | -0.06 | -0.07 | 1.734 | 0.302 | 26.59 | 8.3 |
| 8.8 | 2.80 | 2.89 | 3.10 | 0.11 | -0.10 | 0.25 | 1.12 | 1.15 | 1.05 | 0.17 | -0.09 | -0.03 | 1.741 | 0.317 | 28.31 | 8.6 |
| 8.9 | 2.82 | 2.92 | 3.15 | 0.02 | -0.07 | 0.25 | 1.07 | 1.16 | 1.28 | 0.10 | -0.19 | 0.05 | 1.754 | 0.334 | 30.09 | 8.8 |
| 9.0 | 2.92 | 2.93 | 3.05 | 0.00 | 0.07 | 0.21 | 1.02 | 1.23 | 1.39 | 0.04 | -0.17 | 0.11 | 1.756 | 0.345 | 31.49 | 9.0 |
| 9.1 | 3.12 | 2.93 | 3.06 | 0.04 | 0.05 | 0.11 | 1.15 | 1.34 | 1.45 | -0.04 | -0.09 | 0.17 | 1.781 | 0.369 | 34.03 | 9.5 |
| 9.2 | 3.09 | 2.80 | 3.02 | 0.12 | 0.05 | -0.02 | 1.39 | 1.35 | 1.58 | 0.02 | -0.13 | 0.07 | 1.770 | 0.406 | 37.88 | 9.7 |
| 9.3 | 2.96 | 2.88 | 2.96 | 0.05 | 0.11 | 0.04 | 1.44 | 1.26 | 1.64 | 0.09 | -0.11 | -0.06 | 1.761 | 0.411 | 38.71 | 9.6 |
| 9.4 | 3.03 | 3.04 | 2.91 | -0.03 | 0.09 | 0.12 | 1.46 | 1.39 | 1.74 | 0.03 | -0.02 | -0.06 | 1.783 | 0.429 | 40.87 | 10.1 |
| 9.5 | 2.99 | 3.03 | 2.84 | 0.01 | 0.01 | 0.17 | 1.64 | 1.66 | 1.78 | -0.06 | -0.06 | -0.03 | 1.783 | 0.475 | 45.71 | 10.5 |
| 9.6 | 2.91 | 2.84 | 2.81 | 0.10 | 0.04 | 0.18 | 1.72 | 1.78 | 1.88 | -0.03 | -0.13 | 0.03 | 1.763 | 0.509 | 49.52 | 10.7 |
| 9.7 | 2.80 | 2.74 | 2.68 | 0.08 | 0.13 | 0.17 | 1.81 | 1.81 | 2.00 | 0.02 | -0.16 | 0.07 | 1.741 | 0.538 | 52.91 | 10.8 |
| 9.8 | 2.67 | 2.61 | 2.50 | 0.06 | 0.20 | 0.11 | 1.81 | 1.89 | 2.00 | 0.02 | -0.07 | 0.13 | 1.704 | 0.558 | 55.44 | 10.6 |
| 9.9 | 2.64 | 2.41 | 2.42 | 0.05 | 0.19 | 0.05 | 1.77 | 1.83 | 1.93 | 0.02 | 0.00 | 0.10 | 1.672 | 0.551 | 55.30 | 10.2 |
| 10.0 | 2.63 | 2.43 | 2.41 | 0.03 | 0.18 | 0.04 | 1.85 | 1.68 | 1.93 | -0.01 | 0.02 | 0.08 | 1.669 | 0.545 | 55.29 | 10.1 |
| 10.1 | 2.50 | 2.50 | 2.29 | 0.07 | 0.18 | -0.01 | 1.89 | 1.75 | 1.98 | -0.03 | 0.09 | 0.07 | 1.657 | 0.564 | 57.77 | 10.2 |
| 10.2 | 2.45 | 2.44 | 2.18 | 0.08 | 0.09 | -0.01 | 1.82 | 1.82 | 1.89 | -0.01 | 0.12 | -0.04 | 1.635 | 0.563 | 58.18 | 9.9 |
| 10.3 | 2.44 | 2.32 | 2.19 | 0.09 | 0.06 | 0.09 | 1.87 | 1.87 | 1.80 | -0.03 | 0.07 | -0.04 | 1.625 | 0.569 | 59.38 | 9.9 |
| 10.4 | 2.32 | 2.20 | 2.22 | 0.14 | 0.05 | 0.09 | 1.85 | 1.77 | 1.79 | -0.02 | 0.07 | 0.01 | 1.601 | 0.564 | 59.44 | 9.6 |
| 10.5 | 2.34 | 2.23 | 2.23 | 0.16 | 0.05 | 0.08 | 1.74 | 1.67 | 1.82 | 0.03 | 0.04 | 0.01 | 1.602 | 0.545 | 58.01 | 9.3 |
| 10.6 | 2.43 | 2.28 | 2.19 | 0.16 | 0.04 | 0.07 | 1.81 | 1.69 | 1.87 | 0.08 | 0.03 | 0.01 | 1.615 | 0.554 | 59.53 | 9.6 |
| 10.7 | 2.40 | 2.27 | 2.16 | 0.12 | 0.09 | 0.08 | 1.89 | 1.72 | 1.85 | 0.14 | -0.01 | -0.01 | 1.611 | 0.565 | 61.27 | 9.7 |
| 10.8 | 2.37 | 2.30 | 2.16 | 0.05 | 0.16 | 0.09 | 1.95 | 1.71 | 1.91 | 0.12 | 0.08 | 0.00 | 1.615 | 0.576 | 63.06 | 9.9 |
| 10.9 | 2.29 | 2.31 | 2.05 | 0.06 | 0.07 | 0.10 | 2.02 | 1.81 | 1.97 | 0.11 | 0.14 | 0.00 | 1.606 | 0.602 | 66.54 | 10.2 |
| 11.0 | 2.22 | 2.26 | 1.95 | 0.02 | 0.01 | 0.11 | 2.04 | 1.85 | 1.89 | 0.13 | 0.11 | 0.00 | 1.585 | 0.608 | 67.76 | 10.1 |
| 11.1 | 2.16 | 2.29 | 2.01 | -0.03 | 0.00 | 0.13 | 2.08 | 1.90 | 1.85 | 0.09 | 0.05 | 0.02 | 1.590 | 0.611 | 68.71 | 10.2 |
| 11.2 | 2.08 | 2.24 | 1.98 | -0.03 | 0.02 | 0.14 | 2.15 | 2.07 | 1.98 | 0.03 | 0.02 | 0.04 | 1.589 | 0.651 | 73.86 | 10.8 |
| 11.3 | 1.92 | 2.04 | 1.82 | 0.03 | 0.08 | 0.15 | 2.16 | 2.18 | 1.96 | 0.00 | 0.00 | 0.08 | 1.545 | 0.679 | 77.80 | 10.9 |
| 11.4 | 1.84 | 1.82 | 1.79 | 0.06 | 0.14 | 0.13 | 2.10 | 2.11 | 1.87 | 0.05 | 0.07 | 0.13 | 1.507 | 0.673 | 77.79 | 10.5 |
| 11.5 | 1.75 | 1.75 | 1.78 | 0.02 | 0.09 | 0.07 | 2.09 | 2.02 | 1.90 | 0.08 | 0.17 | 0.15 | 1.488 | 0.673 | 78.39 | 10.4 |
| 11.6 | 1.64 | 1.67 | 1.69 | -0.01 | 0.00 | -0.01 | 2.01 | 1.97 | 1.86 | 0.05 | 0.15 | 0.13 | 1.454 | 0.670 | 78.74 | 10.1 |
| 11.7 | 1.62 | 1.60 | 1.71 | 0.02 | -0.02 | 0.01 | 1.90 | 1.87 | 1.83 | 0.02 | 0.12 | 0.03 | 1.437 | 0.649 | 77.01 | 9.6 |
| 11.8 | 1.65 | 1.59 | 1.63 | 0.02 | -0.02 | 0.08 | 1.87 | 1.79 | 1.88 | 0.04 | 0.08 | 0.05 | 1.428 | 0.647 | 77.34 | 9.5 |
| 11.9 | 1.59 | 1.58 | 1.52 | 0.01 | 0.00 | 0.04 | 1.90 | 1.72 | 1.75 | 0.02 | 0.09 | 0.10 | 1.404 | 0.637 | 76.87 | 9.2 |
| 12.0 | 1.50 | 1.62 | 1.61 | 0.06 | -0.03 | 0.01 | 1.82 | 1.67 | 1.65 | 0.01 | 0.09 | 0.06 | 1.397 | 0.613 | 74.56 | 8.7 |
| 12.1 | 1.51 | 1.67 | 1.63 | 0.08 | -0.03 | 0.04 | 1.72 | 1.65 | 1.73 | 0.07 | 0.06 | 0.02 | 1.403 | 0.606 | 74.31 | 8.6 |
| 12.2 | 1.57 | 1.70 | 1.54 | 0.04 | -0.01 | 0.11 | 1.68 | 1.71 | 1.71 | 0.08 | 0.07 | 0.05 | 1.404 | 0.606 | 74.97 | 8.6 |
| 12.3 | 1.59 | 1.61 | 1.54 | 0.03 | -0.04 | 0.07 | 1.71 | 1.80 | 1.64 | 0.08 | 0.05 | 0.13 | 1.398 | 0.614 | 76.54 | 8.7 |
| 12.4 | 1.54 | 1.48 | 1.57 | 0.02 | 0.01 | 0.03 | 1.76 | 1.72 | 1.62 | 0.06 | 0.03 | 0.10 | 1.382 | 0.615 | 77.32 | 8.7 |
| 12.5 | 1.47 | 1.51 | 1.59 | 0.05 | 0.03 | 0.02 | 1.70 | 1.63 | 1.65 | 0.08 | 0.10 | 0.12 | 1.374 | 0.604 | 76.54 | 8.4 |
| 12.6 | 1.49 | 1.51 | 1.53 | 0.02 | -0.05 | -0.03 | 1.68 | 1.66 | 1.70 | 0.13 | 0.13 | 0.10 | 1.372 | 0.612 | 78.20 | 8.6 |
| 12.7 | 1.43 | 1.42 | 1.43 | -0.03 | -0.10 | -0.02 | 1.68 | 1.64 | 1.65 | 0.11 | 0.07 | 0.06 | 1.345 | 0.616 | 79.31 | 8.5 |
| 12.8 | 1.39 | 1.40 | 1.43 | -0.04 | -0.06 | -0.02 | 1.63 | 1.52 | 1.56 | 0.11 | 0.01 | 0.05 | 1.326 | 0.592 | 76.83 | 8.0 |
| 12.9 | 1.36 | 1.45 | 1.46 | -0.09 | -0.02 | -0.01 | 1.57 | 1.49 | 1.55 | 0.10 | 0.01 | 0.02 | 1.326 | 0.580 | 75.82 | 7.7 |
| 13.0 | 1.37 | 1.45 | 1.45 | -0.10 | 0.00 | 0.03 | 1.50 | 1.46 | 1.52 | 0.03 | 0.04 | 0.02 | 1.319 | 0.566 | 74.52 | 7.4 |
| 13.1 | 1.40 | 1.50 | 1.49 | -0.07 | 0.00 | 0.05 | 1.45 | 1.41 | 1.52 | 0.00 | 0.09 | 0.04 | 1.330 | 0.549 | 72.94 | 7.2 |
| 13.2 | 1.45 | 1.56 | 1.44 | -0.05 | -0.07 | 0.05 | 1.46 | 1.48 | 1.58 | 0.00 | 0.09 | 0.08 | 1.341 | 0.562 | 75.16 | 7.5 |
| 13.3 | 1.43 | 1.46 | 1.35 | -0.04 | -0.07 | 0.03 | 1.49 | 1.54 | 1.51 | 0.00 | 0.04 | 0.11 | 1.320 | 0.574 | 77.34 | 7.6 |
| 13.5 | 1.40 | 1.48 | 1.41 | -0.04 | -0.04 | -0.06 | 1.37 | 1.38 | 1.37 | -0.08 | 0.03 | 0.09 | 1.306 | 0.526 | 71.96 | 6.6 |
| 14.0 | 1.50 | 1.56 | 1.44 | 0.01 | -0.02 | -0.01 | 1.41 | 1.31 | 1.40 | -0.01 | -0.06 | 0.04 | 1.329 | 0.518 | 73.45 | 6.6 |
| 14.5 | 1.49 | 1.54 | 1.47 | 0.01 | 0.02 | 0.01 | 1.38 | 1.38 | 1.38 | 0.00 | 0.05 | -0.04 | 1.331 | 0.518 | 76.16 | 6.6 |
| 15.0 | 1.51 | 1.51 | 1.52 | 0.06 | 0.05 | 0.04 | 1.40 | 1.41 | 1.35 | 0.03 | -0.01 | 0.06 | 1.336 | 0.520 | 78.99 | 6.7 |
| 15.5 | 1.52 | 1.44 | 1.45 | 0.03 | -0.01 | 0.05 | 1.51 | 1.53 | 1.46 | 0.06 | 0.06 | 0.08 | 1.335 | 0.561 | 88.12 | 7.4 |
| 16.0 | 1.44 | 1.42 | 1.42 | -0.07 | -0.04 | 0.00 | 1.57 | 1.53 | 1.55 | 0.05 | 0.06 | 0.03 | 1.329 | 0.582 | 94.44 | 7.8 |
| 16.5 | 1.31 | 1.28 | 1.26 | -0.04 | 0.00 | 0.00 | 1.56 | 1.54 | 1.55 | 0.06 | 0.02 | 0.07 | 1.284 | 0.604 | 101.06 | 8.0 |
| 17.0 | 1.24 | 1.30 | 1.15 | -0.05 | -0.02 | 0.01 | 1.51 | 1.47 | 1.53 | 0.07 | 0.05 | 0.06 | 1.260 | 0.596 | 102.74 | 7.8 |
| 17.5 | 1.24 | 1.27 | 1.26 | -0.03 | -0.01 | 0.01 | 1.62 | 1.58 | 1.51 | 0.02 | 0.01 | 0.05 | 1.278 | 0.614 | 108.99 | 8.2 |
| 18.0 | 1.02 | 1.02 | 1.07 | -0.08 | -0.06 | -0.08 | 1.59 | 1.59 | 1.56 | 0.01 | -0.01 | 0.05 | 1.209 | 0.653 | 119.15 | 8.9 |
| 18.5 | 0.99 | 1.12 | 0.94 | -0.04 | -0.06 | -0.08 | 1.53 | 1.49 | 1.51 | -0.02 | -0.03 | 0.07 | 1.191 | 0.634 | 118.87 | 8.5 |
| 19.0 | 0.93 | 0.92 | 0.91 | -0.01 | -0.03 | -0.11 | 1.43 | 1.48 | 1.42 | -0.03 | 0.00 | -0.03 | 1.147 | 0.629 | 121.17 | 8.4 |
| 19.5 | 0.86 | 0.91 | 0.91 | -0.03 | -0.06 | -0.05 | 1.51 | 1.48 | 1.43 | 0.01 | 0.02 | -0.03 | 1.143 | 0.644 | 127.33 | 8.7 |
| 20.0 | 0.84 | 0.79 | 0.81 | -0.03 | -0.03 | -0.02 | 1.45 | 1.44 | 1.42 | -0.01 | 0.01 | -0.01 | 1.110 | 0.648 | 131.26 | 8.9 |
| 20.5 | 0.69 | 0.80 | 0.73 | 0.00 | -0.04 | 0.00 | 1.44 | 1.42 | 1.35 | 0.03 | -0.03 | -0.02 | 1.078 | 0.650 | 135.10 | 9.1 |
| 21.0 | 0.64 | 0.79 | 0.70 | -0.05 | -0.01 | -0.02 | 1.31 | 1.42 | 1.33 | 0.01 | -0.02 | 0.01 | 1.057 | 0.640 | 136.20 | 8.9 |
| 21.5 | 0.53 | 0.45 | 0.61 | -0.06 | 0.01 | -0.06 | 1.36 | 1.54 | 1.33 | 0.00 | -0.01 | -0.04 | 1.008 | 0.699 | 152.25 | 10.8 |
| 22.0 | 0.48 | 0.41 | 0.57 | -0.05 | -0.01 | -0.01 | 1.32 | 1.34 | 1.28 | -0.03 | -0.03 | -0.01 | 0.972 | 0.676 | 150.79 | 10.6 |
| 22.5 | 0.50 | 0.36 | 0.53 | -0.03 | -0.02 | 0.01 | 1.20 | 1.21 | 1.26 | -0.04 | -0.06 | -0.03 | 0.941 | 0.650 | 148.31 | 10.2 |
| 23.0 | 0.37 | 0.32 | 0.38 | 0.01 | 0.01 | 0.00 | 1.11 | 1.16 | 1.13 | -0.08 | -0.03 | 0.00 | 0.879 | 0.644 | 150.19 | 10.9 |
| 23.5 | 0.38 | 0.27 | 0.40 | 0.00 | 0.00 | 0.01 | 1.10 | 1.04 | 1.13 | -0.06 | 0.00 | 0.02 | 0.864 | 0.630 | 150.09 | 10.8 |
| 24.0 | 0.28 | 0.28 | 0.38 | -0.01 | 0.02 | 0.00 | 0.97 | 0.89 | 1.01 | -0.06 | 0.04 | 0.02 | 0.811 | 0.590 | 143.40 | 10.6 |
| 24.5 | 0.36 | 0.36 | 0.32 | 0.03 | 0.00 | 0.00 | 0.86 | 0.82 | 0.93 | -0.03 | 0.03 | -0.02 | 0.802 | 0.544 | 135.00 | 9.5 |
| 25.0 | 0.32 | 0.40 | 0.31 | -0.01 | -0.01 | -0.02 | 0.83 | 0.82 | 0.92 | -0.01 | 0.06 | 0.01 | 0.795 | 0.538 | 136.38 | 9.5 |

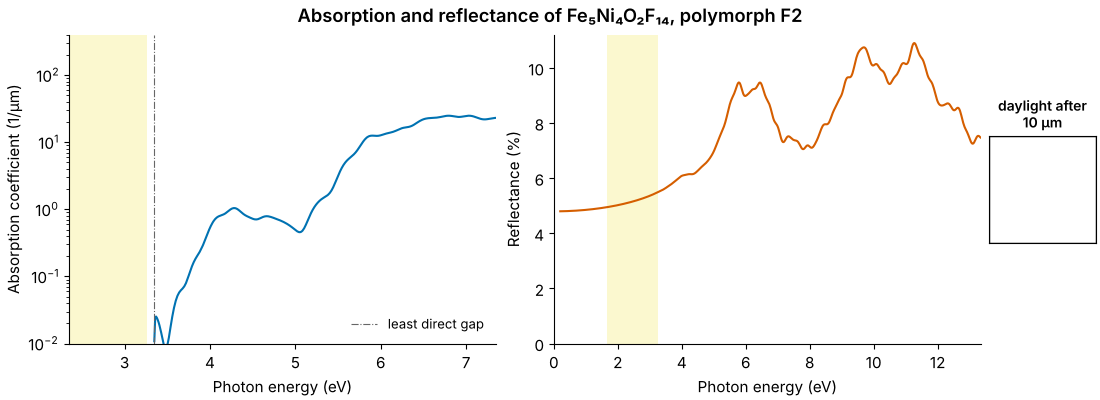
The absorption coefficient of the mean permittivity (left), and the reflectance face on as a mean over polarisations, smoothed by 0.05 eV (middle), moved up by 1.43 eV to HSE06's gap. Yellow marks the visible range. The square is the colour of daylight after 10 µm of the crystal, with no loss to reflection.

Daylight that has passed 10 µm of the crystal has the CIELAB coordinates L* 100, a* 0, b* 0, which is colourless. With no shift it has L* 84, a* 11, b* 114, which is yellow. Daylight and the eye are the CIE's standards, D65 and the observer of 1931. Excitons, which are left out, absorb below the gap, and so could colour it.

These are the most prominent peaks of the mean ε₂ between bands below 13 eV, after smoothing by 0.1 eV. The shares are those of the transitions within 0.25 eV of each, by the shells on which they start and end.

| Energy (eV) | ε₂ | Largest shares |
| --- | --- | --- |
| 6.70 | 1.21 | Fe d → Ni d 25%, Ni d → Ni d 16% and Fe d → Fe d 11% |
| 11.30 | 2.06 | F p → Fe d 29% and F p → Ni d 11% |

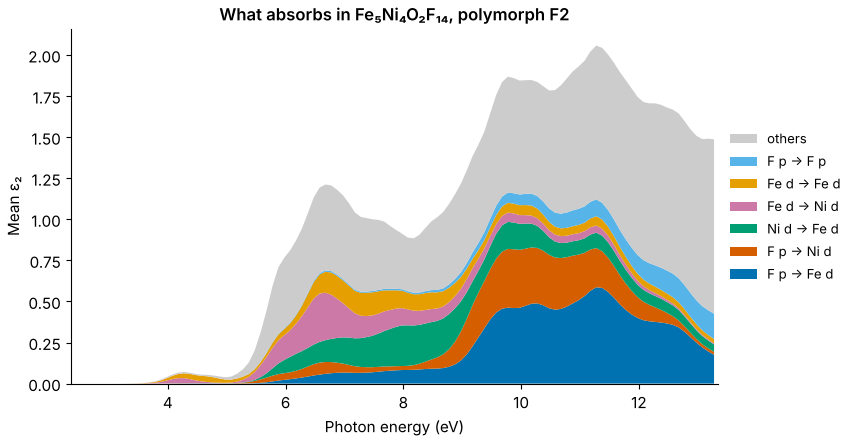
The mean ε₂, moved up by 1.43 eV to HSE06's gap, smoothed by 0.1 eV and split by the shells on which its transitions start and end. The shares are those at the coarser mesh's points, by the states' weights in the atoms' spheres.

#### Energy loss and films

A fast electron loses energy in proportion to −Im(1/ε), which peaks at a plasmon, where ε₁ passes through zero. A peak at which ε₁ stays far from zero comes from transitions between bands, and the main plasmon can lie above the range shown. Local fields, which are left out, move such peaks, and transitions above 30 eV count here only by their static part. The curve is highest near the end of its range, and isn't reliable there, since local fields can damp such a rise strongly and the calculated bands are running out.

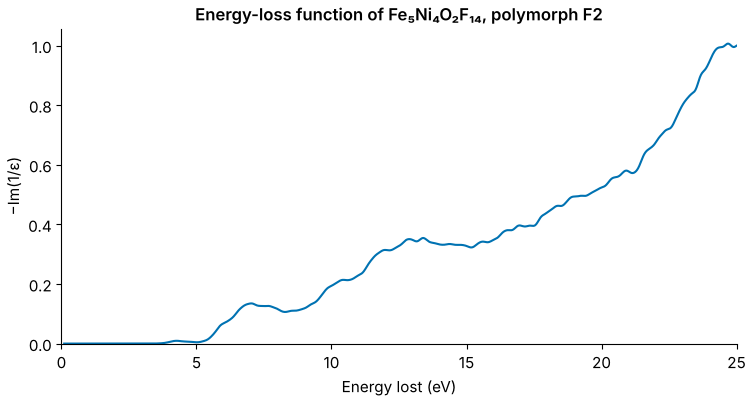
The loss function of the mean permittivity, as fast electrons would see it at small angles, moved up by 1.43 eV to HSE06's gap, smoothed by 0.1 eV.

A free-standing film of thickness d passes the share |(1 − r²) e^(iδ) / (1 − r² e^(2iδ))|² of the light, with r = (√ε − 1)/(√ε + 1) and δ = 2π √ε d/λ. The table gives it in %, for the mean permittivity.

| Wavelength (nm) | 50 nm | 200 nm | 1000 nm |
| --- | --- | --- | --- |
| 193 | 34.1 | 1.7 | 0.0 |
| 248 | 80.4 | 79.5 | 55.4 |
| 355 | 80.0 | 93.6 | 94.5 |
| 405 | 82.2 | 81.7 | 98.7 |
| 486 | 85.5 | 86.5 | 81.5 |
| 589 | 88.9 | 98.9 | 84.4 |
| 656 | 90.6 | 99.7 | 93.1 |
| 1064 | 95.9 | 83.4 | 99.4 |
| 1550 | 98.0 | 83.7 | 99.9 |
| 2500 | 99.2 | 90.4 | 90.4 |

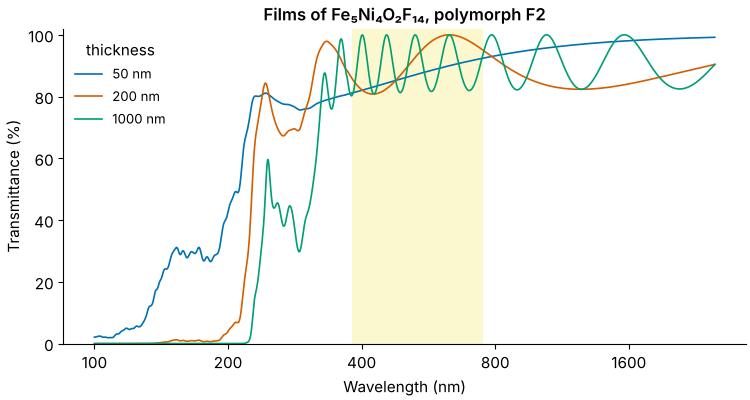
The transmittance of free-standing films of fine grains, with their interference fringes, moved up by 1.43 eV to HSE06's gap. Yellow marks the visible range.

#### Refractive index

Under the gap the principal indices are the roots of the tensor's eigenvalues, and the birefringence is the greatest less the least. The lattice's part, which lowers the index in the infrared, is left out.

| Wavelength (nm) | Least | Middle | Greatest | Mean | Birefringence |
| --- | --- | --- | --- | --- | --- |
| 405 | 1.595 | 1.600 | 1.619 | 1.605 | 0.024 |
| 486 | 1.581 | 1.584 | 1.603 | 1.589 | 0.022 |
| 589 | 1.572 | 1.574 | 1.593 | 1.580 | 0.021 |
| 656 | 1.568 | 1.570 | 1.589 | 1.576 | 0.021 |
| 1064 | 1.559 | 1.561 | 1.579 | 1.566 | 0.020 |
| 1550 | 1.556 | 1.558 | 1.576 | 1.563 | 0.020 |
| 2500 | 1.555 | 1.557 | 1.574 | 1.562 | 0.019 |
| 5000 | 1.554 | 1.556 | 1.573 | 1.561 | 0.019 |

The Abbe number is (n₅₈₉ − 1)/(n₄₈₆ − n₆₅₆) = 0.5796/0.01371 = 42. Infrared phonons and excitons, which are missing, would both lower it.

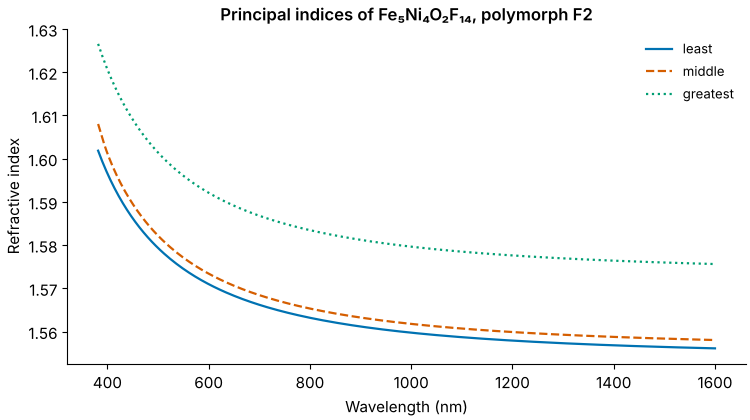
The three principal refractive indices where the crystal doesn't absorb by direct transitions, moved up by 1.43 eV to HSE06's gap. The lattice's part is left out.

Up to 2.51 eV the mean permittivity fits Sellmeier's form n² = 1.7611 + 0.6753 λ²/(λ² − 0.02773), with λ in µm, and misses by 1.7e-05 as a root mean square. From it come the group index, n − λ dn/dλ, and the dispersion of the group velocity, λ³/(2πc²) d²n/dλ². The lattice's part, which turns the dispersion negative in the infrared, is left out.

| Wavelength (nm) | Index | Group index | Dispersion (fs²/mm) |
| --- | --- | --- | --- |
| 589 | 1.580 | 1.620 | 140 |
| 656 | 1.576 | 1.607 | 119 |
| 1064 | 1.566 | 1.577 | 65 |
| 1550 | 1.563 | 1.569 | 43 |
| 2500 | 1.562 | 1.564 | 26 |

#### As a solar absorber

A film of thickness d with a mirror behind it absorbs the share 1 − exp(−2αd) of each energy in the standard spectrum AM1.5G (ASTM G173, 1000 W/m²), which gives its short-circuit current J. Its dark current is taken as the emission of a perfect absorber with its gap of 3.2787 eV, without spin–orbit coupling, at 300 K: J₀ = 2πq (kT)³ (x² + 2x + 2) exp(−x)/(h³c²) = 3.72e-49 mA/cm², with q the electron's charge and x the gap over kT. So a weak edge lowers the current, and isn't allowed to raise the open-circuit voltage, V = kT ln(J/J₀ + 1)/q. The efficiency is the greatest power on the diode's curve, J × V × the fill factor, over the sunlight's. All the sunlight above the gap would give 0.9 mA/cm² and 2.4%, which is Shockley and Queisser's limit. Defects, reflection and transport are left out.

| Thickness (nm) | J (mA/cm²) | Share of the light above the gap (%) | V (V) | Fill factor | Efficiency (%) |
| --- | --- | --- | --- | --- | --- |
| 50 | 0.00 | 1 | 2.744 | 0.947 | 0.0 |
| 100 | 0.01 | 1 | 2.762 | 0.947 | 0.0 |
| 200 | 0.02 | 2 | 2.779 | 0.948 | 0.0 |
| 500 | 0.04 | 5 | 2.801 | 0.948 | 0.1 |
| 1000 | 0.08 | 9 | 2.817 | 0.948 | 0.2 |
| 2000 | 0.14 | 16 | 2.832 | 0.948 | 0.4 |
| 5000 | 0.26 | 29 | 2.848 | 0.949 | 0.7 |

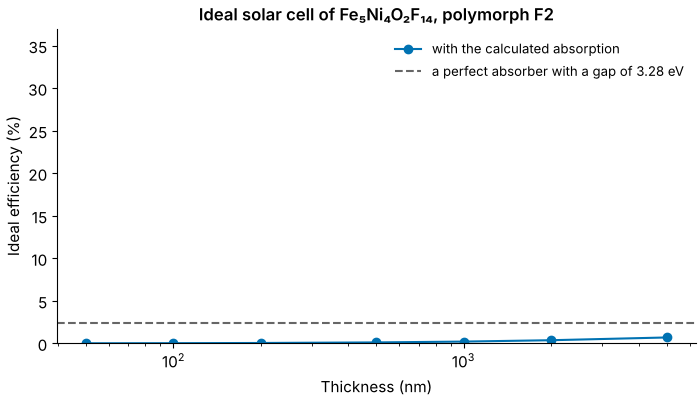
An ideal solar cell's efficiency against the film's thickness, with two passes of the light and a perfect absorber's dark current.

#### Error bars

Each value was found again from the coarser mesh's spectrum, and with the gap raised by its own error bar. Its error bar is the root of the sum of the two changes' squares. That covers the sampling of the Brillouin zone alone. The last column has each value with r²SCAN+rVV10+U's own gap. Neither covers excitons, local fields or the lattice's motion.

|  | Finer mesh | Coarser mesh | Gap raised by its error bar | ± | With no shift |
| --- | --- | --- | --- | --- | --- |
| Mean electronic permittivity after the shift | 2.436 | 2.437 | 2.435 | 0.002 | 2.636 |
| Least principal permittivity | 2.414 | 2.415 | 2.413 | 0.001 | 2.608 |
| Greatest principal permittivity | 2.475 | 2.476 | 2.473 | 0.002 | 2.685 |
| Mean index at 589 nm | 1.5796 | 1.5799 | 1.5791 | 0.0006 | – |
| Birefringence at 589 nm without local fields | 0.0212 | 0.0213 | 0.0212 | 0.0001 | – |
| Abbe number | 42.3 | 42.2 | 42.4 | 0.2 | – |
| Energy at which absorption first reaches 1 per µm (eV) | 4.242 | 4.246 | 4.251 | 0.010 | 3.871 |
| Absorption 0.5 eV above the least direct gap (1/µm) | 0.20 | 0.14 | 0.20 | 0.06 | 0.12 |
| Absorption 1 eV above the least direct gap (1/µm) | 0.95 | 1.01 | 0.95 | 0.07 | 0.63 |
| Ideal solar efficiency of a 500 nm film (%) | 0.11 | 0.09 | 0.11 | 0.02 | 3.85 |
| Ideal solar efficiency of a 2 µm film (%) | 0.37 | 0.30 | 0.36 | 0.08 | 9.35 |
| Solar limit of a perfect absorber with the same gap (%) | 2.39 | 2.39 | 2.33 | 0.06 | 26.03 |
| Reflectance at 589 nm (%) | 5.05 | 5.05 | 5.04 | 0.01 | 6.17 |

The error bar of HSE06's gaps is the 0.0097 eV between its two meshes, and covers the mesh alone.

#### Limits

The least gap is 0.07 eV under the least direct one, and absorption between the two, which needs a phonon, a turned spin or both, is left out.

The shift rests on HSE06. Another hybrid can give another gap, which the error bars don't cover.

Local fields differ between the axes, so they can change the birefringence by far more than its error bar here. A self-consistent response to a field includes them, and this spectrum doesn't.

Gaussians at a few k-points give the absorption just above the edge as separate bumps, and what they spill under the least direct gap is cut from ε₂ but kept in ε₁. So the onset and any thin film's efficiency are rough.

Transitions within an open shell (d–d or f–f), which are weak but can set a crystal's colour, aren't described by independent electrons. Nor are the multiplets and the pull of a hole left in such a shell, so an edge that starts on one is rough.



Further known sources of error: the limited number of empty bands.

## Carrier masses of Fe5Ni4O2F14 (F2)

The bands are VASP's, in r²SCAN, with a Hubbard U where the polymorph has one.

The values are those of one ordering, F2-1, which stands for 98% of the polymorph at 300 K. The other orderings are left out, and so is the scattering by disorder.

### The bands

The cell, in Å, is the one relaxed in r²SCAN+rVV10, with 25 atoms. Tensors below are in its Cartesian frame, directions in square brackets are the nearest short multiples of its vectors, within 8°, and k-points are fractions of its reciprocal vectors.

```
    5.7624     0.0322     0.0167
    1.9491     5.5190     0.0211
    1.6858    -0.2598     9.0257
```

The density was found in r²SCAN+U without spin–orbit coupling, in VASP, with plane waves to 500 eV on a 5×5×3 mesh. rVV10, which serves the forces, is left out. U − J is 2 eV on Fe d, as fixed by matching half of HSE06's gap in this compound; 2.5 eV on Ni d, as fixed by matching HSE06's moment in this compound. The moments were started opposed, as in the lowest of the calculated orders, and the cell ended with 4.0 μB. That state is kept at every temperature. That parts the two spins' edges by 270 meV for holes and 69 meV for electrons. Once heat disorders the moments both spins would count alike, which can double a band's effective density of states and add up to (k/e) ln 2 to the size of its Seebeck coefficient.

VASP printed these iterations, with the energy, its change and the residuals:

```
       N       E                     dE             d eps       ncg     rms          rms(c)
DAV:   1     0.923180042905E+04    0.92318E+04   -0.10002E+05 33172   0.408E+03
DAV:   2     0.319722250262E+04   -0.60346E+04   -0.56064E+04 30360   0.171E+03
DAV:   3     0.667801664365E+03   -0.25294E+04   -0.23954E+04 41276   0.114E+03
DAV:   4    -0.264538916503E+02   -0.69426E+03   -0.63157E+03 46096   0.771E+02
DAV:   5    -0.243122304425E+03   -0.21667E+03   -0.18802E+03 46492   0.539E+02
DAV:   6    -0.314309351488E+03   -0.71187E+02   -0.66717E+02 47016   0.335E+02    0.434E+01
DAV:   7    -0.222639232131E+03    0.91670E+02   -0.28037E+02 45632   0.281E+02    0.282E+01
DAV:   8    -0.226800469547E+03   -0.41612E+01   -0.98347E+01 47424   0.150E+02    0.225E+01
DAV:   9    -0.227965327887E+03   -0.11649E+01   -0.28526E+01 46168   0.889E+01    0.166E+01
DAV:  10    -0.229710023124E+03   -0.17447E+01   -0.15302E+01 46848   0.551E+01    0.114E+01
DAV:  11    -0.230971294839E+03   -0.12613E+01   -0.60905E+00 43832   0.417E+01    0.744E+00
DAV:  12    -0.231616342411E+03   -0.64505E+00   -0.31396E+00 46208   0.301E+01    0.355E+00
DAV:  13    -0.231772817356E+03   -0.15647E+00   -0.11364E+00 45024   0.222E+01    0.106E+00
DAV:  14    -0.231816277768E+03   -0.43460E-01   -0.24478E-01 46224   0.838E+00    0.762E-01
DAV:  15    -0.231826885053E+03   -0.10607E-01   -0.60771E-02 46008   0.439E+00    0.547E-01
DAV:  16    -0.231829635079E+03   -0.27500E-02   -0.25405E-02 46064   0.259E+00    0.310E-01
DAV:  17    -0.231831437664E+03   -0.18026E-02   -0.92421E-03 46816   0.180E+00    0.215E-01
DAV:  18    -0.231832801889E+03   -0.13642E-02   -0.38947E-03 42960   0.115E+00    0.169E-01
DAV:  19    -0.231834051813E+03   -0.12499E-02   -0.18778E-03 36048   0.720E-01    0.149E-01
DAV:  20    -0.231835343759E+03   -0.12919E-02   -0.14428E-03 29576   0.812E-01    0.136E-01
DAV:  21    -0.231836736098E+03   -0.13923E-02   -0.22609E-03 33752   0.901E-01    0.123E-01
DAV:  22    -0.231838354277E+03   -0.16182E-02   -0.48740E-03 34968   0.146E+00    0.113E-01
DAV:  23    -0.231839509669E+03   -0.11554E-02   -0.47726E-03 42096   0.998E-01    0.885E-02
DAV:  24    -0.231839968201E+03   -0.45853E-03   -0.13940E-03 30216   0.564E-01    0.667E-02
DAV:  25    -0.231840344682E+03   -0.37648E-03   -0.12825E-03 26872   0.694E-01    0.606E-02
DAV:  26    -0.231840639202E+03   -0.29452E-03   -0.16575E-03 33848   0.615E-01    0.551E-02
DAV:  27    -0.231840829319E+03   -0.19012E-03   -0.92018E-04 26944   0.346E-01    0.430E-02
DAV:  28    -0.231840931378E+03   -0.10206E-03   -0.24918E-04 19848   0.361E-01    0.379E-02
DAV:  29    -0.231841019906E+03   -0.88527E-04   -0.46290E-04 21376   0.399E-01    0.353E-02
DAV:  30    -0.231841129401E+03   -0.10950E-03   -0.79845E-04 26568   0.306E-01    0.269E-02
DAV:  31    -0.231841179239E+03   -0.49837E-04   -0.35954E-04 22040   0.243E-01    0.215E-02
DAV:  32    -0.231841194421E+03   -0.15182E-04   -0.96095E-05 15880   0.252E-01    0.180E-02
DAV:  33    -0.231841211803E+03   -0.17382E-04   -0.19568E-04 18272   0.205E-01    0.141E-02
DAV:  34    -0.231841244793E+03   -0.32990E-04   -0.23196E-04 19952   0.166E-01    0.116E-02
DAV:  35    -0.231841256122E+03   -0.11329E-04   -0.50823E-05 16512   0.117E-01    0.960E-03
DAV:  36    -0.231841256768E+03   -0.64601E-06   -0.24844E-05 14664   0.133E-01
   1 F= -.23184126E+03 E0= -.23184126E+03  d E =-.684584E-20  mag=     4.0002
```

Transport needs the bands' slopes within a few kT of each edge, which a uniform mesh smooths over where a valley is narrow. So the levels were found on an 8×8×6 mesh, and its spacing was then halved, up to three times, wherever a band bends sharply near an edge. That gave 239 distinct k-points, 196 of them on the uniform mesh. 5 valence and 20 conduction levels come within 1.2 eV of the edges, and BoltzTraP2 fitted each by a Fourier series that reaches 100 Å in real space. The density, the levels and the fit took 9963 s on 16 CPUs (AMD EPYC).

These are the levels in eV that VASP returned at the 160 k-points that come nearest to either edge, with the nearest first. V1 is the highest valence level and C1 the lowest conduction level.

| k | V3 | V2 | V1 | C1 | C2 | C3 |
| --- | --- | --- | --- | --- | --- | --- |
| (0, 0, 0.5) | 4.0368 | 4.1226 | 4.3231 | 6.6801 | 6.7318 | 6.7826 |
| (0, 0, 0) | 4.0404 | 4.1089 | 4.3199 | 6.2558 | 6.3246 | 6.6693 |
| (0, 0, 0.333) | 4.0376 | 4.1194 | 4.3223 | 6.5559 | 6.6123 | 6.7197 |
| (0, 0, 0.25) | 4.0385 | 4.1161 | 4.3215 | 6.4462 | 6.4980 | 6.7021 |
| (0, 0.062, −0.25) | 4.0388 | 4.1139 | 4.3210 | 6.4741 | 6.5093 | 6.7067 |
| (0, 0, 0.167) | 4.0394 | 4.1126 | 4.3207 | 6.3466 | 6.4050 | 6.6852 |
| (0, 0.125, 0.5) | 4.0381 | 4.1196 | 4.3206 | 6.7078 | 6.7898 | 6.8399 |
| (0.062, 0, −0.167) | 4.0400 | 4.1130 | 4.3206 | 6.3944 | 6.4638 | 6.6946 |
| (0.125, 0, −0.333) | 4.0394 | 4.1185 | 4.3204 | 6.6666 | 6.7628 | 6.7729 |
| (0.062, 0.062, −0.167) | 4.0406 | 4.1115 | 4.3203 | 6.4035 | 6.4653 | 6.6887 |
| (0, 0, 0.083) | 4.0401 | 4.1099 | 4.3201 | 6.2793 | 6.3452 | 6.6735 |
| (0, 0.062, −0.167) | 4.0397 | 4.1108 | 4.3201 | 6.3767 | 6.4246 | 6.6906 |
| (0.062, 0, 0.25) | 4.0390 | 4.1157 | 4.3201 | 6.4531 | 6.4873 | 6.7114 |
| (0, 0.125, −0.333) | 4.0388 | 4.1144 | 4.3199 | 6.6320 | 6.6712 | 6.7529 |
| (0.125, 0, 0.5) | 4.0383 | 4.1208 | 4.3199 | 6.7136 | 6.7908 | 6.7971 |
| (0, 0.062, 0.167) | 4.0400 | 4.1140 | 4.3199 | 6.3736 | 6.4506 | 6.6968 |
| (0.062, 0, −0.083) | 4.0406 | 4.1104 | 4.3199 | 6.3214 | 6.3928 | 6.6825 |
| (0, 0.125, 0.333) | 4.0394 | 4.1197 | 4.3196 | 6.6201 | 6.7518 | 6.7663 |
| (0.062, 0.062, 0.25) | 4.0398 | 4.1176 | 4.3196 | 6.4561 | 6.5210 | 6.7130 |
| (0, 0.062, −0.083) | 4.0405 | 4.1089 | 4.3195 | 6.3103 | 6.3727 | 6.6802 |
| (0.062, 0, 0.167) | 4.0399 | 4.1124 | 4.3195 | 6.3617 | 6.4088 | 6.6939 |
| (0.062, 0.062, −0.083) | 4.0413 | 4.1095 | 4.3195 | 6.3304 | 6.4010 | 6.6779 |
| (0, 0.062, 0.083) | 4.0406 | 4.1109 | 4.3194 | 6.3088 | 6.3860 | 6.6834 |
| (0, 0.062, 0) | 4.0409 | 4.1090 | 4.3193 | 6.2864 | 6.3593 | 6.6775 |
| (0.062, 0, 0) | 4.0409 | 4.1093 | 4.3193 | 6.2895 | 6.3586 | 6.6779 |
| (0.125, 0, −0.167) | 4.0414 | 4.1133 | 4.3192 | 6.4925 | 6.5764 | 6.7200 |
| (0.125, 0.125, −0.333) | 4.0414 | 4.1165 | 4.3192 | 6.6623 | 6.7571 | 6.7878 |
| (0.062, 0, 0.083) | 4.0407 | 4.1100 | 4.3192 | 6.3037 | 6.3644 | 6.6820 |
| (0.062, 0.062, 0.167) | 4.0408 | 4.1142 | 4.3190 | 6.3673 | 6.4371 | 6.6940 |
| (0.062, 0.062, 0) | 4.0416 | 4.1094 | 4.3189 | 6.2979 | 6.3738 | 6.6750 |
| (0.062, −0.062, −0.083) | 4.0409 | 4.1110 | 4.3189 | 6.3679 | 6.4504 | 6.7022 |
| (0.062, 0.062, 0.083) | 4.0414 | 4.1111 | 4.3187 | 6.3110 | 6.3863 | 6.6806 |
| (0.125, 0.125, 0.5) | 4.0404 | 4.1215 | 4.3185 | 6.6933 | 6.7863 | 6.8670 |
| (0.062, −0.062, 0) | 4.0410 | 4.1093 | 4.3185 | 6.3382 | 6.4111 | 6.6959 |
| (0.062, −0.062, 0.083) | 4.0407 | 4.1091 | 4.3184 | 6.3528 | 6.4097 | 6.6985 |
| (0.125, 0, −0.083) | 4.0421 | 4.1111 | 4.3184 | 6.4193 | 6.5000 | 6.7066 |
| (0.125, 0, 0.333) | 4.0393 | 4.1180 | 4.3183 | 6.5998 | 6.6157 | 6.7586 |
| (0.125, 0.062, −0.083) | 4.0429 | 4.1106 | 4.3183 | 6.4098 | 6.4906 | 6.6919 |
| (0, 0.125, −0.167) | 4.0408 | 4.1089 | 4.3182 | 6.4558 | 6.5065 | 6.7129 |
| (0, 0.125, 0.167) | 4.0414 | 4.1147 | 4.3179 | 6.4494 | 6.5558 | 6.7235 |
| (0.125, 0.125, −0.167) | 4.0435 | 4.1108 | 4.3179 | 6.5143 | 6.6060 | 6.7044 |
| (0.125, 0, 0) | 4.0423 | 4.1102 | 4.3177 | 6.3818 | 6.4554 | 6.7016 |
| (0, 0.125, −0.083) | 4.0417 | 4.1080 | 4.3175 | 6.3942 | 6.4650 | 6.7028 |
| (0.125, 0.062, 0) | 4.0433 | 4.1104 | 4.3175 | 6.3707 | 6.4523 | 6.6882 |
| (0, 0.125, 0.083) | 4.0420 | 4.1115 | 4.3173 | 6.3911 | 6.4903 | 6.7085 |
| (0, 0.125, 0) | 4.0421 | 4.1090 | 4.3172 | 6.3713 | 6.4591 | 6.7012 |
| (0.125, 0, 0.167) | 4.0413 | 4.1127 | 4.3172 | 6.4329 | 6.4733 | 6.7177 |
| (0.125, 0, 0.083) | 4.0421 | 4.1108 | 4.3172 | 6.3868 | 6.4464 | 6.7054 |
| (0.125, −0.125, −0.333) | 4.0399 | 4.1154 | 4.3171 | 6.7166 | 6.8278 | 6.8807 |
| (0.062, 0.125, 0) | 4.0431 | 4.1094 | 4.3171 | 6.3613 | 6.4557 | 6.6879 |
| (0.062, 0.125, 0.083) | 4.0429 | 4.1120 | 4.3169 | 6.3726 | 6.4739 | 6.6949 |
| (0.125, −0.125, 0.5) | 4.0385 | 4.1151 | 4.3168 | 6.7522 | 6.8471 | 6.8546 |
| (0.125, 0.125, 0.333) | 4.0417 | 4.1212 | 4.3166 | 6.5965 | 6.7179 | 6.7527 |
| (0.125, −0.062, 0) | 4.0422 | 4.1099 | 4.3165 | 6.4368 | 6.5204 | 6.7262 |
| (0.062, −0.125, 0) | 4.0420 | 4.1091 | 4.3162 | 6.4311 | 6.5235 | 6.7263 |
| (0.062, −0.125, 0.083) | 4.0416 | 4.1081 | 4.3162 | 6.4452 | 6.5154 | 6.7279 |
| (0.125, 0.125, 0) | 4.0448 | 4.1106 | 4.3161 | 6.4066 | 6.5140 | 6.6886 |
| (0.125, −0.062, 0.083) | 4.0418 | 4.1097 | 4.3161 | 6.4428 | 6.5048 | 6.7287 |
| (0.125, −0.125, −0.167) | 4.0421 | 4.1126 | 4.3159 | 6.5985 | 6.7516 | 6.7809 |
| (0.125, 0.125, 0.167) | 4.0439 | 4.1160 | 4.3154 | 6.4489 | 6.5585 | 6.7094 |
| (0.125, −0.125, 0.333) | 4.0392 | 4.1120 | 4.3153 | 6.6848 | 6.7143 | 6.8161 |
| (0.188, 0.062, 0) | 4.0454 | 4.1117 | 4.3152 | 6.4846 | 6.5814 | 6.7126 |
| (0.188, 0, 0) | 4.0444 | 4.1113 | 4.3151 | 6.5053 | 6.5975 | 6.7337 |
| (0, 0.188, −0.083) | 4.0434 | 4.1073 | 4.3145 | 6.5062 | 6.6100 | 6.7400 |
| (0.188, 0.062, 0.083) | 4.0451 | 4.1129 | 4.3144 | 6.4796 | 6.5670 | 6.7170 |
| (0, 0.25, 0.5) | 4.0414 | 4.1124 | 4.3143 | 6.7543 | 6.8635 | 6.9227 |
| (0.125, −0.125, 0) | 4.0428 | 4.1094 | 4.3143 | 6.5181 | 6.6356 | 6.7583 |
| (0.062, 0.188, 0) | 4.0450 | 4.1096 | 4.3143 | 6.4621 | 6.5950 | 6.7161 |
| (0.188, 0, 0.083) | 4.0441 | 4.1118 | 4.3143 | 6.5025 | 6.5763 | 6.7372 |
| (0.125, 0.25, −0.333) | 4.0446 | 4.1108 | 4.3142 | 6.6903 | 6.8075 | 6.8745 |
| (0, 0.188, 0) | 4.0440 | 4.1089 | 4.3142 | 6.4863 | 6.6115 | 6.7377 |
| (0.062, 0.188, 0.083) | 4.0449 | 4.1124 | 4.3141 | 6.4707 | 6.6173 | 6.7233 |
| (0.125, −0.125, 0.167) | 4.0414 | 4.1090 | 4.3140 | 6.5630 | 6.6235 | 6.7712 |
| (0.25, 0.125, −0.167) | 4.0476 | 4.1127 | 4.3138 | 6.6585 | 6.7583 | 6.8334 |
| (0.25, 0.125, −0.333) | 4.0452 | 4.1159 | 4.3137 | 6.7155 | 6.8060 | 6.8425 |
| (0, 0.25, −0.333) | 4.0421 | 4.1080 | 4.3136 | 6.7182 | 6.8479 | 6.8840 |
| (0.125, 0.25, 0.5) | 4.0436 | 4.1166 | 4.3136 | 6.7178 | 6.8161 | 6.8734 |
| (0.25, 0, −0.167) | 4.0456 | 4.1130 | 4.3136 | 6.6956 | 6.7874 | 6.8513 |
| (0.25, 0, −0.333) | 4.0432 | 4.1152 | 4.3134 | 6.7652 | 6.8333 | 6.8727 |
| (0, 0.25, 0.333) | 4.0429 | 4.1148 | 4.3132 | 6.7201 | 6.8400 | 6.9177 |
| (0.125, 0.25, −0.167) | 4.0470 | 4.1077 | 4.3127 | 6.6180 | 6.7595 | 6.8376 |
| (0.25, 0, 0) | 4.0467 | 4.1123 | 4.3120 | 6.6197 | 6.7531 | 6.7647 |
| (0.25, 0.125, 0) | 4.0488 | 4.1134 | 4.3119 | 6.5898 | 6.7227 | 6.7622 |
| (0, 0.25, −0.167) | 4.0445 | 4.1059 | 4.3117 | 6.6398 | 6.7999 | 6.8015 |
| (0.125, 0.25, 0.333) | 4.0450 | 4.1192 | 4.3116 | 6.6708 | 6.7878 | 6.8705 |
| (0.25, 0, 0.5) | 4.0419 | 4.1166 | 4.3116 | 6.7756 | 6.8399 | 6.8662 |
| (0.25, 0.125, 0.5) | 4.0440 | 4.1194 | 4.3116 | 6.7307 | 6.8056 | 6.8421 |
| (0, 0.25, 0.167) | 4.0452 | 4.1129 | 4.3113 | 6.6351 | 6.7996 | 6.8637 |
| (0.125, −0.25, −0.333) | 4.0425 | 4.1096 | 4.3111 | 6.7558 | 6.8752 | 6.9014 |
| (0.25, 0.25, −0.333) | 4.0475 | 4.1126 | 4.3111 | 6.6716 | 6.7599 | 6.8452 |
| (0.25, 0.25, −0.167) | 4.0500 | 4.1107 | 4.3110 | 6.6254 | 6.7316 | 6.8364 |
| (0.125, −0.25, 0.5) | 4.0408 | 4.1083 | 4.3108 | 6.7761 | 6.8839 | 6.9107 |
| (0.125, 0.25, 0) | 4.0484 | 4.1107 | 4.3107 | 6.5563 | 6.7331 | 6.7945 |
| (0.25, −0.125, −0.167) | 4.0452 | 4.1109 | 4.3107 | 6.7112 | 6.8365 | 6.8802 |
| (0, 0.25, 0) | 4.0460 | 4.1085 | 4.3106 | 6.5918 | 6.7813 | 6.7903 |
| (0.25, −0.125, −0.333) | 4.0426 | 4.1114 | 4.3106 | 6.7695 | 6.8677 | 6.8881 |
| (0.25, 0, 0.167) | 4.0454 | 4.1138 | 4.3102 | 6.6322 | 6.7198 | 6.7794 |
| (0.125, 0.25, 0.167) | 4.0475 | 4.1164 | 4.3101 | 6.5830 | 6.7498 | 6.8447 |
| (0.25, 0, 0.333) | 4.0431 | 4.1159 | 4.3100 | 6.7162 | 6.7694 | 6.8172 |
| (0.25, 0.125, 0.167) | 4.0477 | 4.1170 | 4.3100 | 6.5961 | 6.7365 | 6.7545 |
| (0.25, 0.125, 0.333) | 4.0452 | 4.1199 | 4.3099 | 6.6758 | 6.7747 | 6.8322 |
| (0.125, −0.25, −0.167) | 4.0449 | 4.1094 | 4.3098 | 6.6958 | 6.8390 | 6.9021 |
| (0.25, −0.125, 0) | 4.0461 | 4.1106 | 4.3092 | 6.6613 | 6.8167 | 6.8794 |
| (0.125, −0.25, 0.333) | 4.0416 | 4.1068 | 4.3091 | 6.7431 | 6.8733 | 6.9023 |
| (0.25, 0.25, 0.5) | 4.0462 | 4.1174 | 4.3091 | 6.6907 | 6.7642 | 6.8376 |
| (0.25, 0.25, 0) | 4.0513 | 4.1138 | 4.3089 | 6.5855 | 6.7046 | 6.8252 |
| (0.25, −0.125, 0.5) | 4.0411 | 4.1114 | 4.3088 | 6.7828 | 6.8660 | 6.9052 |
| (0.125, 0.375, −0.333) | 4.0471 | 4.1055 | 4.3082 | 6.7283 | 6.8413 | 6.8914 |
| (0.125, −0.25, 0) | 4.0457 | 4.1079 | 4.3082 | 6.6572 | 6.8222 | 6.9010 |
| (0.375, 0.125, −0.167) | 4.0505 | 4.1129 | 4.3079 | 6.7191 | 6.8053 | 6.8198 |
| (0, 0.375, 0.5) | 4.0445 | 4.1057 | 4.3078 | 6.7862 | 6.8828 | 6.9281 |
| (0.125, 0.375, 0.5) | 4.0459 | 4.1093 | 4.3078 | 6.7552 | 6.8475 | 6.8907 |
| (0.125, −0.25, 0.167) | 4.0440 | 4.1066 | 4.3078 | 6.6839 | 6.8388 | 6.8902 |
| (0.375, 0.25, −0.167) | 4.0518 | 4.1125 | 4.3075 | 6.6398 | 6.7146 | 6.8386 |
| (0.25, −0.125, 0.167) | 4.0447 | 4.1106 | 4.3074 | 6.6784 | 6.8301 | 6.8467 |
| (0.25, 0.375, −0.333) | 4.0487 | 4.1079 | 4.3072 | 6.6703 | 6.7493 | 6.8652 |
| (0.25, −0.125, 0.333) | 4.0422 | 4.1110 | 4.3072 | 6.7414 | 6.8607 | 6.8612 |
| (0.375, 0.125, 0) | 4.0517 | 4.1148 | 4.3072 | 6.7030 | 6.7800 | 6.8084 |
| (0.25, 0.25, 0.333) | 4.0475 | 4.1203 | 4.3070 | 6.6540 | 6.7436 | 6.8275 |
| (0, 0.375, −0.333) | 4.0456 | 4.1039 | 4.3069 | 6.7623 | 6.8765 | 6.9282 |
| (0.25, 0.25, 0.167) | 4.0500 | 4.1186 | 4.3069 | 6.5953 | 6.7136 | 6.8232 |
| (0.25, 0.375, −0.167) | 4.0514 | 4.1088 | 4.3069 | 6.6315 | 6.7276 | 6.8640 |
| (0.375, 0, −0.167) | 4.0492 | 4.1123 | 4.3069 | 6.7773 | 6.8047 | 6.8733 |
| (0.25, −0.25, −0.167) | 4.0466 | 4.1088 | 4.3068 | 6.7162 | 6.8398 | 6.8802 |
| (0, 0.375, 0.333) | 4.0461 | 4.1081 | 4.3067 | 6.7698 | 6.8749 | 6.9265 |
| (0.25, −0.25, −0.333) | 4.0439 | 4.1076 | 4.3067 | 6.7579 | 6.8615 | 6.8869 |
| (0.125, 0.375, −0.167) | 4.0497 | 4.1056 | 4.3066 | 6.6855 | 6.8200 | 6.8901 |
| (0.375, 0.25, 0) | 4.0530 | 4.1159 | 4.3066 | 6.6217 | 6.7003 | 6.8230 |
| (0.375, 0, 0) | 4.0504 | 4.1132 | 4.3064 | 6.7458 | 6.7929 | 6.8713 |
| (0.375, 0.125, −0.333) | 4.0480 | 4.1132 | 4.3061 | 6.7488 | 6.8140 | 6.8389 |
| (0.125, −0.375, −0.333) | 4.0457 | 4.1049 | 4.3059 | 6.7688 | 6.8827 | 6.9024 |
| (0.375, 0.25, −0.333) | 4.0491 | 4.1119 | 4.3059 | 6.6729 | 6.7320 | 6.8431 |
| (0.125, 0.375, 0.333) | 4.0473 | 4.1130 | 4.3058 | 6.7354 | 6.8332 | 6.8897 |
| (0.375, 0.375, −0.167) | 4.0522 | 4.1120 | 4.3057 | 6.5967 | 6.6538 | 6.8559 |
| (0.375, −0.125, −0.167) | 4.0486 | 4.1116 | 4.3056 | 6.7429 | 6.8417 | 6.8577 |
| (0.125, −0.375, 0.5) | 4.0439 | 4.1041 | 4.3055 | 6.7859 | 6.8897 | 6.9094 |
| (0.25, 0.375, 0.5) | 4.0472 | 4.1118 | 4.3054 | 6.6926 | 6.7574 | 6.8573 |
| (0.375, −0.125, 0) | 4.0499 | 4.1120 | 4.3052 | 6.7154 | 6.8413 | 6.8430 |
| (0.25, −0.25, 0) | 4.0476 | 4.1093 | 4.3051 | 6.6891 | 6.8263 | 6.8765 |
| (0, 0.375, −0.167) | 4.0482 | 4.1045 | 4.3050 | 6.7227 | 6.8587 | 6.9319 |
| (0, 0.5, 0.5) | 4.0458 | 4.1031 | 4.3050 | 6.7968 | 6.8885 | 6.9284 |
| (0.375, 0, −0.333) | 4.0466 | 4.1123 | 4.3050 | 6.8032 | 6.8259 | 6.8825 |
| (0, 0.375, 0.167) | 4.0487 | 4.1087 | 4.3049 | 6.7271 | 6.8530 | 6.9253 |
| (0.25, −0.25, 0.5) | 4.0421 | 4.1070 | 4.3049 | 6.7736 | 6.8682 | 6.8911 |
| (0.375, 0.125, 0.167) | 4.0502 | 4.1169 | 4.3048 | 6.7140 | 6.7779 | 6.8111 |
| (0.375, 0.375, 0) | 4.0535 | 4.1163 | 4.3048 | 6.5799 | 6.6406 | 6.8490 |
| (0.25, 0.375, 0) | 4.0527 | 4.1134 | 4.3047 | 6.6104 | 6.7111 | 6.8548 |
| (0.5, 0.25, 0) | 4.0526 | 4.1153 | 4.3047 | 6.6507 | 6.7206 | 6.8470 |
| (0.125, 0.375, 0) | 4.0512 | 4.1096 | 4.3046 | 6.6636 | 6.8007 | 6.8888 |
| (0.125, 0.5, −0.333) | 4.0475 | 4.1032 | 4.3046 | 6.7584 | 6.8672 | 6.9011 |
| (0.5, 0.125, 0) | 4.0521 | 4.1139 | 4.3046 | 6.7228 | 6.8123 | 6.8290 |
| (0.125, −0.375, −0.167) | 4.0483 | 4.1062 | 4.3045 | 6.7316 | 6.8599 | 6.9022 |
| (0.375, 0.375, −0.333) | 4.0493 | 4.1094 | 4.3044 | 6.6294 | 6.6745 | 6.8527 |
| (0.125, 0.5, 0.5) | 4.0460 | 4.1043 | 4.3043 | 6.7802 | 6.8756 | 6.9029 |
| (0.375, −0.25, −0.167) | 4.0490 | 4.1117 | 4.3042 | 6.6985 | 6.7816 | 6.8701 |
| (0.5, 0, 0) | 4.0519 | 4.1132 | 4.3042 | 6.7830 | 6.7838 | 6.8784 |
| (0.5, 0.375, 0) | 4.0531 | 4.1165 | 4.3042 | 6.5919 | 6.6315 | 6.8591 |
| (0, 0.5, 0.333) | 4.0471 | 4.1038 | 4.3041 | 6.7806 | 6.8825 | 6.9279 |
| (0.125, 0.375, 0.167) | 4.0499 | 4.1132 | 4.3041 | 6.6866 | 6.8084 | 6.8889 |
| (0.25, 0.5, −0.333) | 4.0481 | 4.1053 | 4.3041 | 6.7006 | 6.7758 | 6.8854 |

BoltzTraP2 returned 4.3231 eV for the valence band's top and 6.2558 eV for the conduction band's bottom. Their difference is a gap of 1.933 eV, against 0.688 eV in the run that relaxed the cell, which had rVV10 and other settings, and no Hubbard term. The gap is left as it is, with no hybrid's correction.

A series can swing between its points, so 32 further k-points beside the edges were calculated and kept out of the fit:

| k | V1 calculated | V1 fitted | C1 calculated | C1 fitted |
| --- | --- | --- | --- | --- |
| (0.004, −0.009, −0.007) | 4.3199 | 4.3199 | 6.2569 | 6.2569 |
| (−0.02, −0.007, 0.019) | 4.3199 | 4.3199 | 6.2606 | 6.2607 |
| (−0.012, 0.024, −0.047) | 4.3199 | 4.3198 | 6.2700 | 6.2699 |
| (−0.051, 0.044, 0.038) | 4.3192 | 4.3193 | 6.3131 | 6.3131 |
| (0.004, −0.009, 0.159) | 4.3206 | 4.3206 | 6.3395 | 6.3394 |
| (−0.02, −0.007, 0.185) | 4.3210 | 4.3210 | 6.3755 | 6.3755 |
| (−0.012, 0.024, 0.12) | 4.3203 | 4.3203 | 6.3129 | 6.3129 |
| (−0.051, 0.044, 0.205) | 4.3206 | 4.3205 | 6.4470 | 6.4484 |
| (0.004, −0.009, 0.326) | 4.3223 | 4.3222 | 6.5467 | 6.5465 |
| (−0.02, −0.007, 0.352) | 4.3225 | 4.3226 | 6.5877 | 6.5885 |
| (−0.012, 0.024, 0.286) | 4.3218 | 4.3218 | 6.5033 | 6.5044 |
| (−0.051, 0.044, 0.371) | 4.3220 | 4.3220 | 6.6412 | 6.6430 |
| (0.004, −0.009, 0.493) | 4.3231 | 4.3231 | 6.6801 | 6.6800 |
| (−0.02, −0.007, −0.481) | 4.3230 | 4.3230 | 6.6771 | 6.6772 |
| (−0.012, 0.024, 0.453) | 4.3229 | 4.3229 | 6.6715 | 6.6721 |
| (−0.051, 0.044, −0.462) | 4.3220 | 4.3220 | 6.6872 | 6.6849 |
| (0.004, 0.116, −0.007) | 4.3176 | 4.3176 | 6.3550 | 6.3549 |
| (−0.02, 0.119, 0.019) | 4.3173 | 4.3173 | 6.3757 | 6.3758 |
| (−0.012, 0.149, −0.047) | 4.3161 | 4.3161 | 6.4289 | 6.4291 |
| (−0.051, 0.169, 0.038) | 4.3144 | 4.3145 | 6.5011 | 6.5009 |
| (0.004, 0.116, 0.326) | 4.3198 | 4.3199 | 6.6027 | 6.6031 |
| (−0.02, 0.119, 0.352) | 4.3199 | 4.3200 | 6.6453 | 6.6454 |
| (−0.012, 0.149, 0.286) | 4.3180 | 4.3181 | 6.6083 | 6.6075 |
| (−0.051, 0.169, 0.371) | 4.3174 | 4.3174 | 6.7130 | 6.7121 |
| (0.129, −0.009, −0.007) | 4.3175 | 4.3175 | 6.3955 | 6.3955 |
| (0.105, −0.007, 0.019) | 4.3182 | 4.3182 | 6.3493 | 6.3492 |
| (0.113, 0.024, −0.047) | 4.3185 | 4.3185 | 6.3674 | 6.3673 |
| (0.074, 0.044, 0.038) | 4.3188 | 4.3188 | 6.2993 | 6.2993 |
| (0.129, 0.116, −0.007) | 4.3163 | 4.3163 | 6.4051 | 6.4052 |
| (0.105, 0.119, 0.019) | 4.3165 | 4.3166 | 6.3776 | 6.3775 |
| (0.113, 0.149, −0.047) | 4.3160 | 4.3159 | 6.4362 | 6.4366 |
| (0.074, 0.169, 0.038) | 4.3149 | 4.3149 | 6.4301 | 6.4301 |

Over all the bands, weighted by how near each level is to its edge, the root mean square miss is 0.3 meV. The series doesn't overshoot the calculated edges.

### Valleys and band edges

A valley is a minimum of a band's distance from the gap. Minima with a barrier of under 15 meV between them count as one valley, which is placed at a point of symmetry if it holds one, and its depth is that of its lowest point. These lie within 0.3 eV of their edge. Copies are those that symmetry makes, less any that are joined in that way, and more copies or bands hold more carriers at the same energy. Each band here holds one electron to a cell, since the two spins are counted apart.

| Carriers | k | Depth (eV) | Copies | Bands |
| --- | --- | --- | --- | --- |
| holes | (0, 0, 0.5) | 0.000 | 1 | 1 |
| holes | (0, 0, 0.5) | 0.200 | 1 | 1 |
| holes | (0.5, 0.5, 0) | 0.270 | 1 | 1 |
| electrons | (0, 0, 0) | 0.000 | 1 | 1 |
| electrons | (0, 0, 0) | 0.069 | 1 | 1 |

The highest valence band is 0.02 eV wide among the calculated points, and the lowest conduction band 0.56 eV.

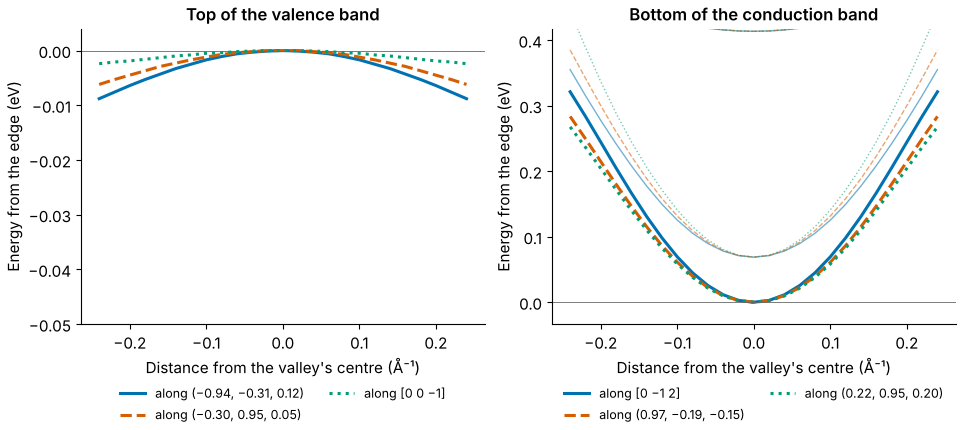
The interpolated bands of Fe5Ni4O2F14 (F2) near each edge, in r²SCAN+U, along the three principal axes of that side's conductivity. Thick lines are the band at the edge, and thin ones any of the next three that come into view. The two panels have their own scales.

The band at the holes' edge, in eV from that edge, through k = (0, 0, 0.5):

| Distance (Å⁻¹) | Along (−0.94, −0.31, 0.12) | Along (−0.30, 0.95, 0.05) | Along [0 0 −1] |
| --- | --- | --- | --- |
| −0.24 | −0.0088 | −0.0062 | −0.0024 |
| −0.22 | −0.0076 | −0.0053 | −0.0021 |
| −0.20 | −0.0064 | −0.0045 | −0.0019 |
| −0.18 | −0.0053 | −0.0037 | −0.0016 |
| −0.16 | −0.0043 | −0.0029 | −0.0013 |
| −0.14 | −0.0033 | −0.0023 | −0.0010 |
| −0.12 | −0.0025 | −0.0017 | −0.0008 |
| −0.10 | −0.0017 | −0.0012 | −0.0005 |
| −0.08 | −0.0011 | −0.0007 | −0.0004 |
| −0.06 | −0.0006 | −0.0004 | −0.0002 |
| −0.04 | −0.0003 | −0.0002 | −0.0001 |
| −0.02 | −0.0001 | 0.0000 | 0.0000 |
| 0.00 | 0.0000 | 0.0000 | 0.0000 |
| 0.02 | −0.0001 | 0.0000 | 0.0000 |
| 0.04 | −0.0003 | −0.0002 | −0.0001 |
| 0.06 | −0.0006 | −0.0004 | −0.0002 |
| 0.08 | −0.0011 | −0.0007 | −0.0004 |
| 0.10 | −0.0017 | −0.0012 | −0.0005 |
| 0.12 | −0.0025 | −0.0017 | −0.0008 |
| 0.14 | −0.0033 | −0.0023 | −0.0010 |
| 0.16 | −0.0043 | −0.0029 | −0.0013 |
| 0.18 | −0.0053 | −0.0037 | −0.0016 |
| 0.20 | −0.0064 | −0.0045 | −0.0019 |
| 0.22 | −0.0076 | −0.0053 | −0.0021 |
| 0.24 | −0.0088 | −0.0062 | −0.0024 |

Its rise is its mean move away from the gap at ±0.04 Å⁻¹, and a parabola has m/mₑ = 3.81 eV Å² × k² over that rise. These masses are the fitted series' at this one point, and the next section's average over all the warm carriers. A rise that is smaller than the fit's miss of 0.3 meV gives only a rough one.

| Along | Rise (meV) | Mass (mₑ) |
| --- | --- | --- |
| (−0.94, −0.31, 0.12) | 0.30 | 20 |
| (−0.30, 0.95, 0.05) | 0.20 | flat |
| [0 0 −1] | 0.10 | flat |

The band at the electrons' edge, in eV from that edge, through k = (0, 0, 0):

| Distance (Å⁻¹) | Along [0 −1 2] | Along (0.97, −0.19, −0.15) | Along (0.22, 0.95, 0.20) |
| --- | --- | --- | --- |
| −0.24 | 0.3212 | 0.2836 | 0.2676 |
| −0.22 | 0.2837 | 0.2495 | 0.2365 |
| −0.20 | 0.2444 | 0.2147 | 0.2043 |
| −0.18 | 0.2049 | 0.1801 | 0.1718 |
| −0.16 | 0.1667 | 0.1467 | 0.1401 |
| −0.14 | 0.1308 | 0.1152 | 0.1101 |
| −0.12 | 0.0982 | 0.0864 | 0.0826 |
| −0.10 | 0.0693 | 0.0611 | 0.0583 |
| −0.08 | 0.0449 | 0.0397 | 0.0379 |
| −0.06 | 0.0255 | 0.0225 | 0.0215 |
| −0.04 | 0.0114 | 0.0101 | 0.0096 |
| −0.02 | 0.0028 | 0.0025 | 0.0024 |
| 0.00 | 0.0000 | 0.0000 | 0.0000 |
| 0.02 | 0.0028 | 0.0025 | 0.0024 |
| 0.04 | 0.0114 | 0.0101 | 0.0096 |
| 0.06 | 0.0255 | 0.0225 | 0.0215 |
| 0.08 | 0.0449 | 0.0397 | 0.0379 |
| 0.10 | 0.0693 | 0.0611 | 0.0583 |
| 0.12 | 0.0982 | 0.0864 | 0.0826 |
| 0.14 | 0.1308 | 0.1152 | 0.1101 |
| 0.16 | 0.1667 | 0.1467 | 0.1401 |
| 0.18 | 0.2049 | 0.1801 | 0.1718 |
| 0.20 | 0.2444 | 0.2147 | 0.2043 |
| 0.22 | 0.2837 | 0.2495 | 0.2365 |
| 0.24 | 0.3212 | 0.2836 | 0.2676 |

Its rises and masses are found in the same way.

| Along | Rise (meV) | Mass (mₑ) |
| --- | --- | --- |
| [0 −1 2] | 11.40 | 0.53 |
| (0.97, −0.19, −0.15) | 10.10 | 0.60 |
| (0.22, 0.95, 0.20) | 9.60 | 0.63 |

### Effective masses

The mass that counts for conduction averages over every valley and band that the carriers occupy. With one time τ between collisions, σ = ne²τ/m, so the calculated σ/τ and n give the tensor 1/m without any knowledge of τ.

For holes at 300 K, BoltzTraP2 returned these densities and conductivities, with σ/τ in 10¹⁶ S/(m s):

| Fermi level into the band (eV) | Holes per cm³ | xx | xy | xz | yy | yz | zz |
| --- | --- | --- | --- | --- | --- | --- | --- |
| −0.310 | 1.20×10¹⁶ | 0.0001 | 0.0000 | 0.0000 | 0.0001 | 0.0000 | 0.0000 |
| −0.290 | 2.59×10¹⁶ | 0.0003 | 0.0000 | 0.0000 | 0.0002 | 0.0000 | 0.0001 |
| −0.270 | 5.62×10¹⁶ | 0.0006 | 0.0000 | −0.0001 | 0.0005 | 0.0000 | 0.0001 |
| −0.250 | 1.22×10¹⁷ | 0.0013 | 0.0001 | −0.0001 | 0.0010 | 0.0000 | 0.0003 |
| −0.230 | 2.64×10¹⁷ | 0.0028 | 0.0002 | −0.0003 | 0.0022 | 0.0000 | 0.0007 |
| −0.210 | 5.72×10¹⁷ | 0.0061 | 0.0005 | −0.0006 | 0.0049 | 0.0000 | 0.0015 |
| −0.190 | 1.24×10¹⁸ | 0.0131 | 0.0010 | −0.0014 | 0.0105 | 0.0000 | 0.0032 |
| −0.170 | 2.69×10¹⁸ | 0.0284 | 0.0022 | −0.0029 | 0.0228 | −0.0001 | 0.0069 |
| −0.150 | 5.82×10¹⁸ | 0.0614 | 0.0047 | −0.0064 | 0.0493 | −0.0002 | 0.0149 |
| −0.130 | 1.26×10¹⁹ | 0.1325 | 0.0101 | −0.0138 | 0.1063 | −0.0004 | 0.0322 |
| −0.110 | 2.72×10¹⁹ | 0.2845 | 0.0217 | −0.0296 | 0.2283 | −0.0008 | 0.0692 |
| −0.090 | 5.83×10¹⁹ | 0.6043 | 0.0459 | −0.0630 | 0.4846 | −0.0017 | 0.1474 |

Between those rows, the 1.0×10¹⁷ holes per cm³ of a net doping of 10¹⁷ have this σ/τ, in the same unit:

```
    0.001057     0.000081    -0.000110
    0.000081     0.000848    -0.000003
   -0.000110    -0.000003     0.000257
```

Dividing by ne²/mₑ = 0.2818, also in that unit, gives 1/m in 1/mₑ:

```
    0.00375     0.00029    -0.00039
    0.00029     0.00301    -0.00001
   -0.00039    -0.00001     0.00091
```

Its principal masses are over 30 along (0.94, 0.31, −0.12), over 30 along (−0.30, 0.95, 0.05) and over 30 along [0 0 1]. The conductivity mass of grains side by side is their harmonic mean, 391 mₑ, which says only that the band is flat and its carriers are localised. The Fermi level lies 0.255 eV from the edge, inside the gap, where one parabolic band of free electrons would hold 1.30×10¹⁵ per cm³. The density-of-states mass is therefore (1.00×10¹⁷/1.30×10¹⁵)^(2/3) = 18.1 mₑ.

With four different tenths of the k-points left out of the fit, though never the two at the edges, the conductivity mass is 391.4, 391.2, 391.3 and 390.9. Its largest change, 0.45 mₑ, is taken as the error from the sampling.

For electrons at 300 K, BoltzTraP2 returned these densities and conductivities, with σ/τ in 10¹⁶ S/(m s):

| Fermi level into the band (eV) | Electrons per cm³ | xx | xy | xz | yy | yz | zz |
| --- | --- | --- | --- | --- | --- | --- | --- |
| −0.163 | 1.18×10¹⁶ | 0.0507 | −0.0006 | 0.0007 | 0.0495 | −0.0020 | 0.0574 |
| −0.143 | 2.55×10¹⁶ | 0.1099 | −0.0012 | 0.0015 | 0.1071 | −0.0043 | 0.1242 |
| −0.123 | 5.52×10¹⁶ | 0.2378 | −0.0027 | 0.0032 | 0.2318 | −0.0093 | 0.2689 |
| −0.103 | 1.19×10¹⁷ | 0.5136 | −0.0058 | 0.0069 | 0.5009 | −0.0200 | 0.5809 |
| −0.083 | 2.57×10¹⁷ | 1.1053 | −0.0124 | 0.0148 | 1.0779 | −0.0430 | 1.2501 |
| −0.063 | 5.48×10¹⁷ | 2.3595 | −0.0262 | 0.0314 | 2.3011 | −0.0915 | 2.6687 |
| −0.043 | 1.15×10¹⁸ | 4.9555 | −0.0542 | 0.0648 | 4.8340 | −0.1911 | 5.6057 |
| −0.023 | 2.36×10¹⁸ | 10.0972 | −0.1072 | 0.1276 | 9.8543 | −0.3849 | 11.4250 |
| −0.003 | 4.59×10¹⁸ | 19.5759 | −0.1949 | 0.2308 | 19.1221 | −0.7290 | 22.1590 |
| +0.017 | 8.39×10¹⁸ | 35.4515 | −0.3104 | 0.3657 | 34.6864 | −1.2616 | 40.1479 |
| +0.037 | 1.42×10¹⁹ | 59.5050 | −0.4027 | 0.4741 | 58.3760 | −1.9501 | 67.4084 |
| +0.057 | 2.26×10¹⁹ | 93.0472 | −0.3650 | 0.4285 | 91.6296 | −2.6582 | 105.3990 |
| +0.077 | 3.39×10¹⁹ | 137.0160 | −0.0661 | 0.0478 | 135.5630 | −3.1755 | 155.1490 |
| +0.097 | 4.83×10¹⁹ | 191.7520 | 0.5815 | −0.8435 | 190.6650 | −3.3049 | 217.1020 |
| +0.117 | 6.62×10¹⁹ | 256.6750 | 1.5874 | −2.3565 | 256.4130 | −2.9322 | 290.8290 |
| +0.137 | 8.75×10¹⁹ | 330.4550 | 2.9083 | −4.5258 | 331.4590 | −2.0164 | 375.1490 |

Between those rows, the 1.0×10¹⁷ electrons per cm³ of a net doping of 10¹⁷ have this σ/τ, in the same unit:

```
    0.4307    -0.0048     0.0058
   -0.0048     0.4200    -0.0168
    0.0058    -0.0168     0.4871
```

Dividing by ne²/mₑ = 0.2818, also in that unit, gives 1/m in 1/mₑ:

```
    1.529    -0.017     0.021
   -0.017     1.490    -0.059
    0.021    -0.059     1.729
```

Its principal masses are 0.57 along [0 −1 2], 0.65 along (0.97, −0.19, −0.16) and 0.68 along (0.22, 0.95, 0.20). The conductivity mass of grains side by side is their harmonic mean, 0.632 mₑ. The Fermi level lies 0.107 eV from the edge, inside the gap, where one parabolic band of free electrons would hold 3.94×10¹⁷ per cm³. The density-of-states mass is therefore (1.00×10¹⁷/3.94×10¹⁷)^(2/3) = 0.401 mₑ.

With four different tenths of the k-points left out of the fit, though never the two at the edges, the conductivity mass is 0.6322, 0.6317, 0.6319 and 0.6318. Its largest change, 2.5×10⁻⁴ mₑ, is taken as the error from the sampling. BoltzTraP2's four fits and sums, for both carriers, took 28 s on 4 CPUs (AMD EPYC).

Hotter carriers reach further from the edge, where a band is no longer a parabola and other valleys begin:

| Carriers | T (K) | Lightest | Middle | Heaviest | Conductivity mass | Density-of-states mass |
| --- | --- | --- | --- | --- | --- | --- |
| holes | 300 | over 30 | over 30 | over 30 | over 30 | 18.1 |
| holes | 600 | over 30 | over 30 | over 30 | over 30 | 11.2 |
| holes | 900 | over 30 | over 30 | over 30 | over 30 | 8.51 |
| electrons | 300 | 0.573 | 0.654 | 0.679 | 0.632 | 0.401 |
| electrons | 600 | 0.684 | 0.778 | 0.783 | 0.745 | 0.490 |
| electrons | 900 | 1.05 | 1.16 | 1.19 | 1.13 | 0.677 |

### The undoped crystal

A band holds carriers as N = 2(m kT/2πħ²)^(3/2) levels at its edge would, with m the density-of-states mass above. Heat then excites nᵢ = √(N_c N_v) exp(−E_g/2kT) of each kind. The gap is 1.933 eV, as these bands have it, and is kept at its value for atoms at rest.

| T (K) | N_c (per cm³) | N_v (per cm³) | E_g/2kT | nᵢ (per cm³) | Fermi level above the valence top (eV) |
| --- | --- | --- | --- | --- | --- |
| 300 | 6.38×10¹⁸ | 1.93×10²¹ | 37.38 | 6470 | 1.040 |
| 600 | 2.44×10¹⁹ | 2.66×10²¹ | 18.69 | 1.94×10¹² | 1.088 |
| 900 | 7.27×10¹⁹ | 3.24×10²¹ | 12.46 | 1.88×10¹⁵ | 1.114 |

### The Hall effect

With one kind of carrier alone, a Hall measurement gives n/r in place of the carriers' density n. With one time between collisions, the factor r is 1 for a single parabolic band, and departs from it where bands are warped or where light and heavy carriers conduct together. The sums were taken on a mesh of 99×99×55. For each carrier, S is the sum of v²(−∂f/∂E) along an axis, in 1/mₑ, and A is that of the slopes times the band's curvature in the plane of two axes, in 1/mₑ². For a field along axis 3, r₃ = A₁₂/(S₁S₂), and likewise for the others. None is given where the carriers would have to move along an axis with a mass over 3, since they would hop. A time that changes with energy would raise r. The fit and these sums took 27 s on 16 CPUs (AMD EPYC).

For electrons, axes 1, 2 and 3 lie along [0 −1 2], (0.97, −0.19, −0.16) and (0.22, 0.95, 0.20).

| T (K) | Per cm³ | S₁ | S₂ | S₃ | A₂₃ | A₁₃ | A₁₂ | r₁ | r₂ | r₃ |
| --- | --- | --- | --- | --- | --- | --- | --- | --- | --- | --- |
| 300 | 10¹⁷ | 1.745 | 1.529 | 1.474 | 2.264 | 2.571 | 2.672 | 1.01 | 1.00 | 1.00 |
| 300 | 10¹⁹ | 1.706 | 1.496 | 1.451 | 2.185 | 2.471 | 2.554 | 1.01 | 1.00 | 1.00 |
| 300 | 10²⁰ | 1.485 | 1.325 | 1.334 | 1.819 | 1.974 | 1.967 | 1.03 | 1.00 | 1.00 |
| 600 | 10¹⁷ | 1.457 | 1.290 | 1.279 | 1.796 | 1.987 | 2.012 | 1.09 | 1.07 | 1.07 |
| 600 | 10¹⁹ | 1.428 | 1.265 | 1.258 | 1.748 | 1.927 | 1.946 | 1.10 | 1.07 | 1.08 |
| 600 | 10²⁰ | 1.216 | 1.085 | 1.100 | 1.415 | 1.525 | 1.506 | 1.19 | 1.14 | 1.14 |
| 900 | 10¹⁷ | 0.9420 | 0.8498 | 0.8606 | 1.090 | 1.178 | 1.166 | 1.49 | 1.45 | 1.46 |
| 900 | 10¹⁹ | 0.9251 | 0.8354 | 0.8472 | 1.066 | 1.150 | 1.136 | 1.51 | 1.47 | 1.47 |
| 900 | 10²⁰ | 0.8004 | 0.7288 | 0.7464 | 0.8930 | 0.9501 | 0.9266 | 1.64 | 1.59 | 1.59 |

### Limits

A mass's error bar is its largest change when a tenth of the k-points is left out of the fit. That covers the sampling alone, and not the functional or the model. Any open shell's filling is the one in which the run settled, and wasn't compared with others. No Boltzmann mobility is given. Moments that heat has disordered would scatter the carriers and change their bands, which this calculation leaves out. Whether the crystal can be doped is a question for its defects.
